# Simulated properties of KRbNb3TlO9, polymorph S1475

The nominal charges in KRbNb3TlO9 are K +1, Rb +1, Nb +5, Tl +1 and O -2. A structure search gave the polymorphs and their orderings their names. “The learned potential” is the interatomic potential of that search. These logs supplement a report on the compound, whose other calculations supply the inputs that aren't derived here.

S1475, an ordered state, as relaxed in r²SCAN+rVV10 with no U, in fractional coordinates:
P1; a 5.457, b 6.881, c 12.878, α 88.5, β 77.8, γ 89.8
K 0.809 0.749 0.163
K 0.235 0.768 0.309
Rb 0.139 0.406 0.492
Rb 0.562 0.429 0.648
Nb 0.401 0.566 0.969
Nb 0.303 0.291 0.176
Nb 0.742 0.225 0.298
Nb 0.633 0.945 0.503
Nb 0.072 0.886 0.630
Nb 0.968 0.623 0.842
Tl 0.900 0.120 0.978
Tl 0.471 0.063 0.829
O 0.107 0.719 0.972
O 0.597 0.132 0.171
O 0.300 0.285 0.028
O 0.066 0.084 0.222
O 0.728 0.230 0.447
O 0.982 0.432 0.256
O 0.455 0.389 0.299
O 0.929 0.793 0.500
O 0.636 0.940 0.354
O 0.392 0.743 0.547
O 0.073 0.901 0.779
O 0.313 0.087 0.586
O 0.777 0.038 0.634
O 0.257 0.469 0.842
O 0.976 0.607 0.692
O 0.725 0.422 0.890
O 0.406 0.576 0.117
O 0.642 0.768 0.919
K has 6 O at 2.65–2.91 Å; Rb has 6 O at 2.71–2.93 Å; Nb has 6 O at 1.90–2.12 Å; Tl has 6 O at 2.57–3.04 Å.
By those neighbours, the K polyhedra share edges with one another and form chains; the Rb polyhedra share edges with one another and form chains; the Nb polyhedra share edges with one another and form sheets; the Tl polyhedra share edges with one another and form chains. All the bonds between cations and anions together form a three-dimensional network.

A calculation below may use another cell or other axes, or relax the structure again.

## Thermal expansion and heat capacity of polymorph S1475

The phonons here are calculated in the learned interatomic potential that was used for the structure search.

A harmonic crystal doesn't expand. A real one does because its frequencies change with strain, so that straining it can lower the phonons' free energy at the cost of some elastic energy. Two routes are taken. The first expands to first order about the static structure, which gives every direction. The second finds the least of the free energy over several volumes, which also gives the bulk modulus against temperature, but it keeps the static shape of the cell at each volume. Neither includes the change of frequency that the phonons' own amplitudes bring.

### Polymorph S1475

The structure (P1, 30 atoms) was taken from DFT and relaxed again in the learned potential, since phonons need a structure at rest in the forces that are used. Its volume went from 15.746 to 15.713 Å³ per atom, a change of −0.2%, and the furthest that an atom moved within the cell was 0.093 Å. The conventional cell is then a = 5.428, b = 6.919 and c = 12.849 Å, with α = 87.9°, β = 77.8° and γ = 89.9°.

The force constants come from moving each of the 30 atoms of the primitive cell by ±0.02 Å along three axes, in a supercell of 2220 atoms. On a mesh of 12×10×6 wave vectors, which avoids Γ, the frequencies reach 24.27 THz and average 9.95 THz. As interpolated, the lowest is imaginary, at 0.25i THz, and the 0.01% of the modes that are imaginary or under 0.1 THz are left out of every sum.



The mesh's modes are spread as follows, per atom of the crystal. Each mode is divided among the elements by their shares of its kinetic energy.

| Frequency (THz) | All | O | K | Rb | Nb | Tl |
| --- | --- | --- | --- | --- | --- | --- |
| 0.00 to 0.81 | 0.0072 | 0.0012 | 0.0003 | 0.0007 | 0.0024 | 0.0026 |
| 0.81 to 1.62 | 0.1447 | 0.0121 | 0.0044 | 0.0137 | 0.0199 | 0.0946 |
| 1.62 to 2.43 | 0.2171 | 0.0312 | 0.0140 | 0.0450 | 0.0465 | 0.0804 |
| 2.43 to 3.24 | 0.1895 | 0.0316 | 0.0329 | 0.0574 | 0.0541 | 0.0135 |
| 3.24 to 4.05 | 0.2085 | 0.0315 | 0.0578 | 0.0565 | 0.0577 | 0.0049 |
| 4.05 to 4.85 | 0.1787 | 0.0327 | 0.0609 | 0.0140 | 0.0696 | 0.0015 |
| 4.85 to 5.66 | 0.1382 | 0.0888 | 0.0119 | 0.0043 | 0.0325 | 0.0008 |
| 5.66 to 6.47 | 0.1884 | 0.1381 | 0.0117 | 0.0048 | 0.0334 | 0.0005 |
| 6.47 to 7.28 | 0.0923 | 0.0653 | 0.0027 | 0.0015 | 0.0226 | 0.0003 |
| 7.28 to 8.09 | 0.1235 | 0.0810 | 0.0017 | 0.0011 | 0.0394 | 0.0002 |
| 8.09 to 8.90 | 0.1069 | 0.0524 | 0.0006 | 0.0004 | 0.0533 | 0.0001 |
| 8.90 to 9.71 | 0.1110 | 0.0726 | 0.0002 | 0.0001 | 0.0380 | 0.0001 |
| 9.71 to 10.52 | 0.0933 | 0.0846 | 0.0002 | 0.0001 | 0.0084 | 0.0001 |
| 10.52 to 11.33 | 0.0649 | 0.0547 | 0.0001 | 0.0001 | 0.0101 | 0.0000 |
| 11.33 to 12.14 | 0.0450 | 0.0375 | 0.0001 | 0.0000 | 0.0073 | 0.0000 |
| 12.14 to 12.94 | 0.0260 | 0.0229 | 0.0001 | 0.0000 | 0.0030 | 0.0000 |
| 12.94 to 13.75 | 0.0391 | 0.0327 | 0.0000 | 0.0000 | 0.0063 | 0.0000 |
| 13.75 to 14.56 | 0.1010 | 0.0909 | 0.0000 | 0.0000 | 0.0101 | 0.0000 |
| 14.56 to 15.37 | 0.2473 | 0.2343 | 0.0001 | 0.0001 | 0.0128 | 0.0000 |
| 15.37 to 16.18 | 0.0450 | 0.0369 | 0.0000 | 0.0000 | 0.0081 | 0.0000 |
| 16.18 to 16.99 | 0.0643 | 0.0551 | 0.0000 | 0.0000 | 0.0091 | 0.0000 |
| 16.99 to 17.80 | 0.0670 | 0.0587 | 0.0000 | 0.0000 | 0.0083 | 0.0000 |
| 17.80 to 18.61 | 0.0056 | 0.0045 | 0.0000 | 0.0000 | 0.0010 | 0.0000 |
| 18.61 to 19.42 | 0.0507 | 0.0448 | 0.0000 | 0.0000 | 0.0059 | 0.0000 |
| 19.42 to 20.23 | 0.1594 | 0.1415 | 0.0000 | 0.0000 | 0.0178 | 0.0000 |
| 20.23 to 21.03 | 0.0766 | 0.0692 | 0.0000 | 0.0000 | 0.0074 | 0.0000 |
| 21.03 to 21.84 | 0.0215 | 0.0207 | 0.0000 | 0.0000 | 0.0008 | 0.0000 |
| 21.84 to 22.65 | 0.0420 | 0.0390 | 0.0000 | 0.0000 | 0.0029 | 0.0000 |
| 22.65 to 23.46 | 0.0694 | 0.0634 | 0.0000 | 0.0000 | 0.0059 | 0.0000 |
| 23.46 to 24.27 | 0.0755 | 0.0702 | 0.0000 | 0.0000 | 0.0053 | 0.0000 |

#### Heat capacity and entropy

With x = hν/kT, a mode adds k·x²eˣ/(eˣ − 1)² to the heat capacity, k[x/(eˣ − 1) − ln(1 − e⁻ˣ)] to the entropy, and hν/2 + kT ln(1 − e⁻ˣ) to the free energy. These are averaged over the mesh, and given per atom. The mean square frequency is 144.97 THz², which corresponds to a Debye temperature of (h/k)·√(5⟨ν²⟩/3) = 746 K.

| T (K) | Free energy (meV) | Energy (meV) | Entropy (k) | Cv (k) | Cv (J/(g K)) |
| --- | --- | --- | --- | --- | --- |
| 0 | 61.73 | 61.73 | 0.0000 | 0.0000 | 0.0000 |
| 30 | 61.63 | 61.98 | 0.1348 | 0.2854 | 0.0474 |
| 40 | 61.47 | 62.29 | 0.2381 | 0.4396 | 0.0729 |
| 50 | 61.22 | 62.73 | 0.3522 | 0.5870 | 0.0974 |
| 75 | 60.13 | 64.36 | 0.6535 | 0.9103 | 0.1510 |
| 100 | 58.40 | 66.61 | 0.9529 | 1.1760 | 0.1951 |
| 125 | 56.04 | 69.40 | 1.2402 | 1.4021 | 0.2326 |
| 150 | 53.07 | 72.63 | 1.5137 | 1.5992 | 0.2653 |
| 200 | 45.44 | 80.25 | 2.0202 | 1.9229 | 0.3191 |
| 250 | 35.73 | 89.09 | 2.4767 | 2.1662 | 0.3594 |
| 300 | 24.16 | 98.83 | 2.8884 | 2.3460 | 0.3893 |
| 350 | 10.90 | 109.24 | 3.2605 | 2.4787 | 0.4113 |
| 400 | −3.89 | 120.14 | 3.5983 | 2.5775 | 0.4277 |
| 450 | −20.07 | 131.41 | 3.9064 | 2.6522 | 0.4401 |
| 500 | −37.52 | 142.97 | 4.1889 | 2.7096 | 0.4496 |
| 600 | −75.83 | 166.69 | 4.6906 | 2.7898 | 0.4629 |
| 700 | −118.16 | 190.97 | 5.1248 | 2.8415 | 0.4715 |
| 800 | −164.00 | 215.62 | 5.5067 | 2.8765 | 0.4773 |
| 900 | −212.95 | 240.52 | 5.8470 | 2.9012 | 0.4814 |
| 1000 | −264.68 | 265.60 | 6.1536 | 2.9193 | 0.4844 |

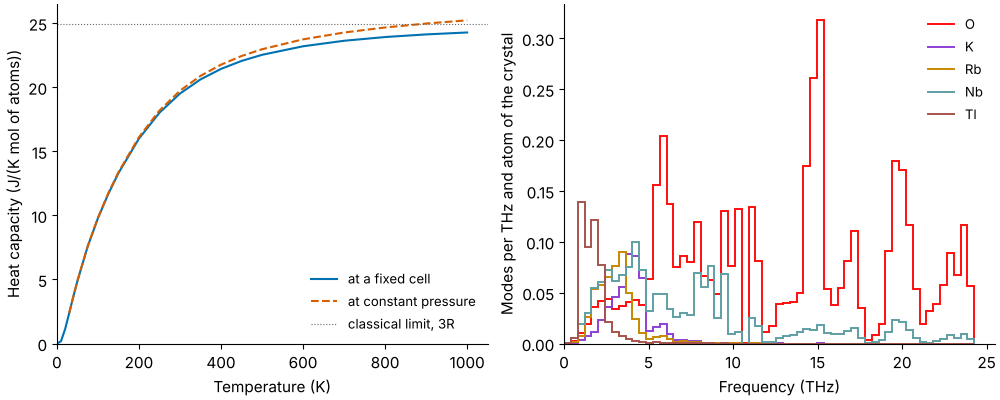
The lattice's heat capacity in S1475 (left), and the density of the phonons from which it comes, divided among the elements by their shares of each mode's kinetic energy (right).

#### Stiffness

The cell was strained by ±0.6% in each of the six Voigt directions, with shears as engineering strains, and its atoms were relaxed each time. x, y and z are the Cartesian axes in which the conventional cell's unit vectors are a = (1.000, 0.000, 0.000), b = (0.003, 1.000, 0.000), c = (0.211, 0.037, 0.977). Stresses are in GPa, and positive in tension.

| Strain | xx | yy | zz | yz | xz | xy | Energy (meV/atom) | Largest shift (Å) |
| --- | --- | --- | --- | --- | --- | --- | --- | --- |
| +xx | 1.043 | 0.270 | 0.496 | −0.101 | 0.028 | 0.057 | 0.308 | 0.011 |
| −xx | −1.062 | −0.285 | −0.515 | 0.101 | −0.031 | −0.061 | 0.315 | 0.011 |
| +yy | 0.269 | 0.482 | 0.326 | −0.106 | 0.047 | −0.036 | 0.144 | 0.017 |
| −yy | −0.287 | −0.517 | −0.342 | 0.108 | −0.049 | 0.039 | 0.153 | 0.015 |
| +zz | 0.496 | 0.326 | 0.805 | −0.183 | −0.064 | −0.023 | 0.238 | 0.009 |
| −zz | −0.515 | −0.342 | −0.828 | 0.179 | 0.070 | 0.025 | 0.242 | 0.009 |
| +yz | −0.103 | −0.108 | −0.182 | 0.240 | −0.021 | 0.040 | 0.071 | 0.012 |
| −yz | 0.100 | 0.106 | 0.180 | −0.240 | 0.021 | −0.039 | 0.073 | 0.012 |
| +xz | 0.029 | 0.048 | −0.068 | −0.021 | 0.268 | −0.023 | 0.079 | 0.005 |
| −xz | −0.030 | −0.048 | 0.066 | 0.021 | −0.267 | 0.022 | 0.082 | 0.005 |
| +xy | 0.058 | −0.041 | −0.025 | 0.039 | −0.023 | 0.143 | 0.042 | 0.006 |
| −xy | −0.060 | 0.035 | 0.024 | −0.040 | 0.022 | −0.144 | 0.045 | 0.006 |

Each column of the stiffness is the difference between two such stresses over 0.012. So C₁₁ = (1.043 − (−1.062))/0.012 = 175.4 GPa. Making the matrix symmetric and giving it the relaxed structure's symmetry changes no entry by more than 0.1 GPa.

| C (GPa) | xx | yy | zz | yz | xz | xy |
| --- | --- | --- | --- | --- | --- | --- |
| xx | 175.4 | 46.3 | 84.2 | −16.9 | 5.0 | 9.9 |
| yy | 46.3 | 83.3 | 55.6 | −17.9 | 8.0 | −6.3 |
| zz | 84.2 | 55.6 | 136.1 | −30.1 | −11.2 | −4.1 |
| yz | −16.9 | −17.9 | −30.1 | 40.0 | −3.5 | 6.6 |
| xz | 5.0 | 8.0 | −11.2 | −3.5 | 44.6 | −3.7 |
| xy | 9.9 | −6.3 | −4.1 | 6.6 | −3.7 | 23.9 |

Its least eigenvalue is 19.5 GPa, so it resists every strain. Its inverse is the compliance S, and one over the sum of S's upper left nine entries is the static bulk modulus under even pressure, 62.8 GPa.

#### Grüneisen parameters

The force constants were calculated again in each of the twelve strained cells. A mode with eigenvector e and angular frequency ω then has γᵢ = −⟨e|∂D/∂εᵢ|e⟩/(2ω²) = −∂ln ω/∂εᵢ, where D is the dynamical matrix, and its volume parameter is the mean of γ along x, y and z. The optical modes at Γ are these. Modes within 0.005 THz share their mean. No separate long-range electric term is added to the phonons, so the splitting of longitudinal from transverse optical modes is missing at Γ and rough near it.

| Mode | THz | Mostly | γ xx | γ yy | γ zz | γ volume |
| --- | --- | --- | --- | --- | --- | --- |
| 4 | 1.31 | Tl 68% | 4.34 | 0.67 | 1.30 | 2.10 |
| 5 | 1.37 | Tl 79% | 1.94 | 2.60 | −0.69 | 1.28 |
| 6 | 1.51 | Tl 45% | 1.30 | −0.54 | 0.16 | 0.31 |
| 7 | 1.62 | Nb 37% | 0.21 | 0.87 | −0.17 | 0.30 |
| 8 | 1.67 | Tl 35% | 0.70 | 1.86 | −0.04 | 0.84 |
| 9 | 1.82 | Tl 66% | 1.45 | −0.06 | 0.76 | 0.72 |
| 10 | 2.03 | Nb 38% | 1.15 | 2.76 | 0.31 | 1.41 |
| 11 | 2.28 | Tl 75% | 2.53 | 0.82 | 1.49 | 1.61 |
| 12 | 2.33 | Rb 31% | 1.20 | 0.94 | 1.23 | 1.13 |
| 13 | 2.44 | Rb 36% | 2.09 | 2.29 | 0.76 | 1.71 |
| 14 | 2.51 | Rb 38% | 1.75 | 1.78 | 1.38 | 1.64 |
| 15 | 2.80 | Rb 31% | 1.59 | 2.29 | 2.36 | 2.08 |
| 16 | 2.98 | Rb 47% | 0.74 | 1.70 | 0.83 | 1.09 |
| 17 | 3.23 | Rb 39% | 2.30 | 1.79 | 1.19 | 1.76 |
| 18 | 3.29 | K 43% | 2.22 | 3.02 | 1.32 | 2.18 |
| 19 | 3.55 | Rb 42% | 1.09 | 2.62 | 1.36 | 1.69 |
| 20 | 3.63 | Rb 57% | 1.98 | 2.53 | 1.86 | 2.12 |
| 21 | 3.67 | Rb 47% | 1.66 | 2.64 | 2.15 | 2.15 |
| 22 | 3.86 | K 35% | 0.69 | 1.39 | 1.85 | 1.31 |
| 23 | 3.99 | K 48% | 0.76 | 1.18 | 0.87 | 0.94 |
| 24 | 4.07 | K 55% | 2.26 | 3.03 | 2.07 | 2.45 |
| 25 | 4.21 | K 39% | 1.46 | 1.43 | 0.84 | 1.24 |
| 26 | 4.44 | O 48% | 1.74 | 0.82 | 0.91 | 1.16 |
| 27 | 4.52 | Nb 51% | 0.68 | 1.64 | 0.97 | 1.10 |
| 28 | 4.60 | Nb 53% | 1.17 | 1.91 | 0.95 | 1.34 |
| 29 | 4.63 | Nb 48% | 0.88 | 0.91 | 1.35 | 1.05 |
| 30 | 4.77 | K 52% | 1.51 | 1.12 | 1.71 | 1.45 |
| 31 | 5.14 | O 56% | 1.61 | 1.46 | 1.05 | 1.38 |
| 32 | 5.27 | O 82% | 1.35 | 1.10 | 1.35 | 1.27 |
| 33 | 5.38 | O 78% | 1.53 | 0.14 | 2.33 | 1.33 |
| 34 | 5.63 | O 77% | 1.81 | 1.33 | 0.90 | 1.35 |
| 35 | 5.76 | O 85% | 1.39 | 0.89 | 1.28 | 1.18 |
| 36 | 5.84 | O 71% | 0.68 | 1.15 | 2.16 | 1.33 |
| 37 | 6.03 | O 71% | 0.95 | 0.83 | 2.42 | 1.40 |
| 38 | 6.09 | O 77% | 0.94 | 0.93 | 0.96 | 0.94 |
| 39 | 6.33 | O 91% | 0.98 | 0.85 | 1.04 | 0.96 |
| 40 | 6.90 | O 84% | 0.66 | 0.53 | 0.68 | 0.62 |
| 41 | 7.43 | O 79% | 0.41 | 1.09 | 0.66 | 0.72 |
| 42 | 7.44 | O 80% | 0.36 | 0.83 | 0.45 | 0.55 |
| 43 | 7.81 | O 61% | 1.62 | 0.85 | 1.33 | 1.27 |
| 44 | 8.02 | O 52% | 1.23 | 0.73 | 1.24 | 1.07 |
| 45 | 8.09 | Nb 50% | 1.13 | 0.74 | 1.20 | 1.02 |
| 46 | 8.23 | Nb 55% | 0.80 | 0.59 | 0.94 | 0.78 |
| 47 | 8.90 | Nb 70% | 1.23 | 0.73 | 0.88 | 0.95 |
| 48 | 8.92 | Nb 68% | 1.11 | 0.56 | 1.20 | 0.96 |
| 49 | 9.11 | O 80% | 0.81 | 1.23 | 1.26 | 1.10 |
| 50 | 9.17 | O 81% | 1.38 | 0.90 | 1.00 | 1.09 |
| 51 | 9.51 | O 61% | 0.99 | 0.71 | 0.83 | 0.84 |
| 52 | 9.53 | O 55% | 1.19 | 0.60 | 1.01 | 0.94 |
| 53 | 10.19 | O 92% | 1.17 | 0.44 | 0.82 | 0.81 |
| 54 | 10.38 | O 94% | 1.17 | 0.38 | 1.01 | 0.85 |
| 55 | 11.08 | O 93% | 1.48 | 0.36 | 0.69 | 0.84 |
| 56 | 11.11 | O 93% | 0.78 | 0.54 | 1.05 | 0.79 |
| 57 | 11.29 | O 86% | 0.87 | 0.57 | 0.53 | 0.66 |
| 58 | 11.48 | O 88% | 1.11 | 0.71 | 0.89 | 0.90 |
| 59 | 12.82 | O 86% | 1.38 | 1.07 | 1.41 | 1.29 |
| 60 | 13.33 | O 84% | 1.18 | 0.87 | 1.41 | 1.15 |
| 61 | 14.50 | O 95% | 0.80 | 0.83 | 1.26 | 0.97 |
| 62 | 14.61 | O 97% | 0.89 | 0.57 | 0.86 | 0.78 |
| 63 | 14.67 | O 90% | 0.87 | 0.60 | 1.17 | 0.88 |
| 64 | 14.71 | O 96% | 1.05 | 0.49 | 0.81 | 0.78 |
| 65 | 15.00 | O 98% | 1.13 | 0.67 | 1.13 | 0.98 |
| 66 | 15.20 | O 95% | 1.10 | 0.56 | 0.61 | 0.75 |
| 67 | 15.21 | O 95% | 1.10 | 0.47 | 0.69 | 0.75 |
| 68 | 15.26 | O 93% | 1.11 | 0.48 | 0.72 | 0.77 |
| 69 | 15.31 | O 94% | 1.07 | 0.35 | 0.77 | 0.73 |
| 70 | 15.44 | O 86% | 0.98 | 0.45 | 1.12 | 0.85 |
| 71 | 16.13 | O 80% | 1.10 | 0.49 | 0.87 | 0.82 |
| 72 | 16.29 | O 85% | 1.26 | 0.56 | 0.64 | 0.82 |
| 73 | 16.50 | O 88% | 0.88 | 0.46 | 1.13 | 0.83 |
| 74 | 16.58 | O 76% | 1.21 | 0.43 | 0.96 | 0.87 |
| 75 | 17.01 | O 89% | 1.15 | 0.64 | 0.56 | 0.78 |
| 76 | 17.29 | O 87% | 1.12 | 0.42 | 0.55 | 0.70 |
| 77 | 19.16 | O 89% | 0.67 | 0.35 | 0.67 | 0.56 |
| 78 | 19.39 | O 88% | 0.69 | 0.48 | 0.47 | 0.54 |
| 79 | 19.63 | O 88% | 0.63 | 0.44 | 0.62 | 0.57 |
| 80 | 19.68 | O 88% | 0.48 | 0.45 | 0.69 | 0.54 |
| 81 | 19.85 | O 87% | 0.69 | 0.49 | 0.52 | 0.57 |
| 82 | 20.06 | O 90% | 0.58 | 0.37 | 0.75 | 0.57 |
| 83 | 20.56 | O 92% | 0.60 | 0.42 | 0.56 | 0.53 |
| 84 | 20.72 | O 92% | 0.65 | 0.46 | 0.52 | 0.54 |
| 85 | 21.59 | O 99% | 0.56 | 0.40 | 0.51 | 0.49 |
| 86 | 22.43 | O 91% | 0.53 | 0.29 | 0.63 | 0.49 |
| 87 | 22.67 | O 90% | 0.58 | 0.28 | 0.61 | 0.49 |
| 88 | 23.42 | O 95% | 0.61 | 0.30 | 0.55 | 0.49 |
| 89 | 23.65 | O 95% | 0.62 | 0.36 | 0.55 | 0.51 |
| 90 | 23.86 | O 95% | 0.66 | 0.39 | 0.50 | 0.52 |

Over the whole mesh, with the branches numbered by frequency at each wave vector:

| Branch | Range (THz) | Mean γ | Its standard deviation | Heat capacity at 300 K (k) | Mostly |
| --- | --- | --- | --- | --- | --- |
| 1 | 0.25i to 1.05 | 1.82 | 0.79 | 0.990 | Tl 77% |
| 2 | 0.26 to 1.21 | 1.63 | 0.80 | 0.998 | Tl 75% |
| 3 | 0.58 to 1.55 | 1.49 | 0.83 | 0.997 | Tl 66% |
| 4 | 1.13 to 1.73 | 1.09 | 0.52 | 0.995 | Tl 51% |
| 5 | 1.29 to 1.90 | 0.94 | 0.56 | 0.994 | Tl 36% |
| 6 | 1.37 to 1.96 | 0.96 | 0.49 | 0.994 | Tl 39% |
| 7 | 1.57 to 2.02 | 1.15 | 0.34 | 0.993 | Tl 48% |
| 8 | 1.69 to 2.09 | 1.13 | 0.33 | 0.992 | Tl 54% |
| 9 | 1.83 to 2.25 | 1.00 | 0.37 | 0.991 | Tl 37% |
| 10 | 1.95 to 2.39 | 1.12 | 0.35 | 0.989 | Nb 26% |
| 11 | 2.19 to 2.50 | 1.20 | 0.37 | 0.988 | Nb 27% |
| 12 | 2.28 to 2.66 | 1.16 | 0.34 | 0.987 | Nb 29% |
| 13 | 2.41 to 2.77 | 1.21 | 0.27 | 0.986 | Nb 30% |
| 14 | 2.49 to 2.99 | 1.26 | 0.23 | 0.984 | Nb 31% |
| 15 | 2.63 to 3.12 | 1.47 | 0.23 | 0.982 | Rb 30% |
| 16 | 2.85 to 3.28 | 1.56 | 0.27 | 0.980 | Rb 33% |
| 17 | 3.07 to 3.33 | 1.63 | 0.23 | 0.978 | Rb 38% |
| 18 | 3.15 to 3.46 | 1.57 | 0.26 | 0.977 | Rb 37% |
| 19 | 3.32 to 3.59 | 1.61 | 0.30 | 0.975 | Rb 33% |
| 20 | 3.41 to 3.75 | 1.76 | 0.27 | 0.973 | Rb 31% |
| 21 | 3.59 to 3.92 | 1.83 | 0.29 | 0.971 | K 30% |
| 22 | 3.72 to 4.01 | 1.73 | 0.29 | 0.969 | K 35% |
| 23 | 3.79 to 4.13 | 1.66 | 0.29 | 0.967 | K 35% |
| 24 | 3.96 to 4.27 | 1.63 | 0.38 | 0.965 | K 38% |
| 25 | 4.11 to 4.38 | 1.51 | 0.44 | 0.962 | Nb 38% |
| 26 | 4.26 to 4.52 | 1.32 | 0.43 | 0.960 | Nb 44% |
| 27 | 4.37 to 4.68 | 1.42 | 0.43 | 0.958 | Nb 41% |
| 28 | 4.47 to 5.16 | 1.27 | 0.38 | 0.954 | Nb 40% |
| 29 | 4.59 to 5.28 | 1.45 | 0.28 | 0.950 | O 37% |
| 30 | 4.76 to 5.48 | 1.28 | 0.19 | 0.945 | O 58% |
| 31 | 5.13 to 5.65 | 1.27 | 0.11 | 0.940 | O 65% |
| 32 | 5.28 to 5.78 | 1.27 | 0.12 | 0.937 | O 70% |
| 33 | 5.35 to 5.86 | 1.29 | 0.11 | 0.935 | O 68% |
| 34 | 5.54 to 6.08 | 1.27 | 0.13 | 0.932 | O 74% |
| 35 | 5.68 to 6.22 | 1.27 | 0.11 | 0.929 | O 74% |
| 36 | 5.72 to 6.32 | 1.20 | 0.10 | 0.926 | O 76% |
| 37 | 5.95 to 6.40 | 1.18 | 0.11 | 0.923 | O 75% |
| 38 | 6.03 to 6.63 | 1.10 | 0.22 | 0.920 | O 72% |
| 39 | 6.31 to 6.84 | 0.95 | 0.17 | 0.914 | O 74% |
| 40 | 6.58 to 7.14 | 0.90 | 0.16 | 0.905 | O 71% |
| 41 | 6.88 to 7.51 | 0.85 | 0.15 | 0.897 | O 71% |
| 42 | 7.07 to 7.61 | 0.82 | 0.16 | 0.892 | O 73% |
| 43 | 7.45 to 7.95 | 0.88 | 0.20 | 0.882 | O 63% |
| 44 | 7.66 to 8.08 | 1.05 | 0.21 | 0.876 | O 63% |
| 45 | 7.93 to 8.43 | 1.24 | 0.15 | 0.871 | O 58% |
| 46 | 8.03 to 8.68 | 1.03 | 0.21 | 0.864 | O 51% |
| 47 | 8.13 to 8.90 | 0.94 | 0.22 | 0.858 | Nb 51% |
| 48 | 8.24 to 9.04 | 0.78 | 0.22 | 0.851 | Nb 51% |
| 49 | 8.93 to 9.51 | 0.83 | 0.17 | 0.836 | O 67% |
| 50 | 9.24 to 9.57 | 0.85 | 0.13 | 0.831 | O 65% |
| 51 | 9.35 to 9.71 | 0.72 | 0.11 | 0.826 | O 64% |
| 52 | 9.57 to 10.13 | 0.83 | 0.12 | 0.816 | O 84% |
| 53 | 9.99 to 10.35 | 0.81 | 0.14 | 0.805 | O 92% |
| 54 | 10.13 to 10.53 | 0.72 | 0.16 | 0.800 | O 92% |
| 55 | 11.07 to 11.30 | 0.75 | 0.05 | 0.771 | O 86% |
| 56 | 11.16 to 11.36 | 0.72 | 0.06 | 0.767 | O 82% |
| 57 | 11.28 to 11.50 | 0.73 | 0.09 | 0.762 | O 82% |
| 58 | 11.45 to 13.32 | 1.19 | 0.09 | 0.724 | O 87% |
| 59 | 12.05 to 13.98 | 1.24 | 0.08 | 0.700 | O 86% |
| 60 | 13.32 to 14.19 | 1.15 | 0.04 | 0.676 | O 82% |
| 61 | 14.18 to 14.56 | 0.95 | 0.07 | 0.657 | O 94% |
| 62 | 14.25 to 14.62 | 0.92 | 0.10 | 0.652 | O 92% |
| 63 | 14.46 to 14.84 | 0.88 | 0.04 | 0.646 | O 94% |
| 64 | 14.53 to 14.93 | 0.86 | 0.03 | 0.642 | O 95% |
| 65 | 14.59 to 15.01 | 0.87 | 0.05 | 0.639 | O 96% |
| 66 | 14.66 to 15.20 | 0.81 | 0.04 | 0.635 | O 95% |
| 67 | 14.87 to 15.21 | 0.82 | 0.03 | 0.630 | O 95% |
| 68 | 15.02 to 15.27 | 0.80 | 0.04 | 0.627 | O 95% |
| 69 | 15.10 to 15.35 | 0.78 | 0.04 | 0.624 | O 94% |
| 70 | 15.18 to 15.79 | 0.81 | 0.05 | 0.619 | O 90% |
| 71 | 15.33 to 16.52 | 0.84 | 0.06 | 0.599 | O 82% |
| 72 | 15.54 to 16.87 | 0.83 | 0.08 | 0.583 | O 84% |
| 73 | 16.53 to 17.18 | 0.73 | 0.06 | 0.564 | O 86% |
| 74 | 16.76 to 17.40 | 0.71 | 0.05 | 0.555 | O 88% |
| 75 | 17.14 to 17.95 | 0.70 | 0.07 | 0.544 | O 87% |
| 76 | 17.36 to 19.39 | 0.62 | 0.10 | 0.488 | O 87% |
| 77 | 18.68 to 19.59 | 0.57 | 0.04 | 0.476 | O 88% |
| 78 | 19.38 to 19.81 | 0.55 | 0.02 | 0.467 | O 89% |
| 79 | 19.53 to 19.86 | 0.56 | 0.02 | 0.463 | O 88% |
| 80 | 19.68 to 20.09 | 0.55 | 0.02 | 0.457 | O 89% |
| 81 | 19.84 to 20.26 | 0.56 | 0.02 | 0.451 | O 89% |
| 82 | 20.00 to 20.50 | 0.54 | 0.02 | 0.446 | O 90% |
| 83 | 20.14 to 21.03 | 0.55 | 0.03 | 0.438 | O 90% |
| 84 | 20.50 to 21.40 | 0.55 | 0.03 | 0.425 | O 92% |
| 85 | 21.53 to 22.63 | 0.49 | 0.01 | 0.388 | O 95% |
| 86 | 21.75 to 22.97 | 0.49 | 0.01 | 0.375 | O 92% |
| 87 | 22.53 to 23.36 | 0.49 | 0.01 | 0.362 | O 91% |
| 88 | 23.18 to 23.67 | 0.49 | 0.01 | 0.348 | O 93% |
| 89 | 23.49 to 23.94 | 0.50 | 0.01 | 0.340 | O 93% |
| 90 | 23.67 to 24.27 | 0.51 | 0.01 | 0.333 | O 93% |

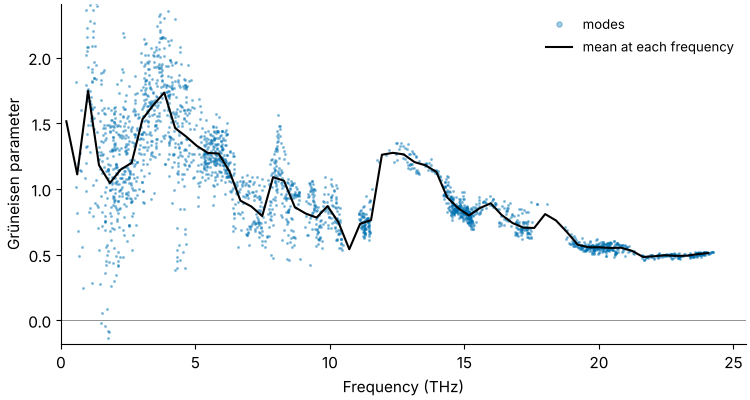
The volume Grüneisen parameters of 2,500 modes of S1475 picked at random from the mesh, of which 15 lie outside the plot. A positive one softens as the crystal swells. Modes with a negative one hold 0.4% of the heat capacity at 300 K.

#### Expansion to first order

Warming at a fixed cell builds up a thermal pressure, positive in compression, whose slope with temperature is Σ c·γᵢ/V over the modes, where c is a mode's heat capacity. Letting the cell yield turns that into α = S·Σ c·γ/V. At 300 K, Cv = 2.3460 k per atom and V = 15.713 Å³ per atom, so Cv/V = 2.0614 MPa/K.

| Direction | γ, weighted by heat capacity | Thermal pressure's slope (MPa/K) | α (10⁻⁶/K) |
| --- | --- | --- | --- |
| xx | 1.164 | 2.399 | 6.80 |
| yy | 1.099 | 2.265 | 23.22 |
| zz | 1.040 | 2.144 | 5.04 |
| yz | −0.050 | −0.103 | 14.77 |
| xz | 0.008 | 0.016 | −2.40 |
| xy | −0.034 | −0.069 | −3.21 |

The first three add up to a volume coefficient of 35.1×10⁻⁶/K, and the shears are engineering strains. The tensor's principal values are 2.3, 6.7, 26.0×10⁻⁶/K. Zero-point motion alone swells the static cell by 0.66% in volume. The heat capacity at constant pressure adds T·V·α·C·α, which is 0.0268 k per atom at 300 K.

| T (K) | γ = αBV/Cv | α along a (10⁻⁶/K) | along b | along c | α volume | Volume over the static one (%) | Cp (J/(K mol of atoms)) |
| --- | --- | --- | --- | --- | --- | --- | --- |
| 30 | 1.605 | 1.17 | 5.63 | −0.41 | 6.41 | 0.662 | 2.374 |
| 40 | 1.582 | 1.59 | 8.38 | −0.23 | 9.74 | 0.670 | 3.657 |
| 50 | 1.556 | 1.97 | 10.77 | 0.08 | 12.79 | 0.681 | 4.886 |
| 75 | 1.471 | 2.81 | 15.02 | 0.99 | 18.75 | 0.721 | 7.585 |
| 100 | 1.387 | 3.54 | 17.57 | 1.83 | 22.83 | 0.773 | 9.810 |
| 125 | 1.315 | 4.17 | 19.21 | 2.53 | 25.80 | 0.834 | 11.708 |
| 150 | 1.254 | 4.73 | 20.34 | 3.12 | 28.07 | 0.902 | 13.368 |
| 200 | 1.164 | 5.65 | 21.77 | 4.04 | 31.34 | 1.051 | 16.107 |
| 250 | 1.106 | 6.32 | 22.64 | 4.69 | 33.54 | 1.213 | 18.181 |
| 300 | 1.067 | 6.80 | 23.21 | 5.15 | 35.05 | 1.385 | 19.728 |
| 350 | 1.041 | 7.15 | 23.60 | 5.48 | 36.13 | 1.563 | 20.885 |
| 400 | 1.023 | 7.41 | 23.88 | 5.73 | 36.91 | 1.746 | 21.760 |
| 450 | 1.010 | 7.60 | 24.09 | 5.91 | 37.49 | 1.932 | 22.434 |
| 500 | 1.000 | 7.74 | 24.24 | 6.05 | 37.93 | 2.121 | 22.964 |
| 600 | 0.987 | 7.95 | 24.45 | 6.24 | 38.53 | 2.503 | 23.736 |
| 700 | 0.978 | 8.08 | 24.58 | 6.36 | 38.92 | 2.891 | 24.270 |
| 800 | 0.973 | 8.16 | 24.67 | 6.44 | 39.18 | 3.281 | 24.663 |
| 900 | 0.969 | 8.23 | 24.73 | 6.50 | 39.36 | 3.674 | 24.970 |
| 1000 | 0.967 | 8.27 | 24.78 | 6.54 | 39.49 | 4.068 | 25.220 |

Under 30 K the mesh is too coarse for the few modes that count.

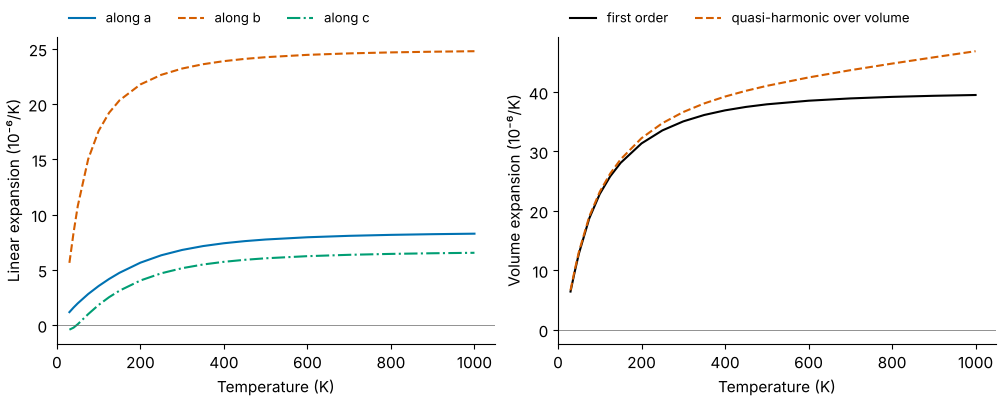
The coefficients of thermal expansion of S1475, along the conventional cell's axes to first order (left) and of its volume (right). The quasi-harmonic curve ends where its least free energy leaves the volumes in the fit, or at 1,000 K.

#### The quasi-harmonic approximation over volume

At each of these volumes the cell's shape and the atoms were relaxed in the static potential, and the phonons were calculated again. Energies are in meV per atom, the static one being measured from the static minimum.

| Change (%) | Volume (Å³/atom) | Static energy | Static pressure (GPa) | Lowest mode (THz) | Mean (THz) | Phonons' free energy at 0 K | 300 K | 600 K | 900 K | In the fit |
| --- | --- | --- | --- | --- | --- | --- | --- | --- | --- | --- |
| −3.5 | 15.163 | 4.21 | 2.571 | 0.23i | 10.201 | 63.28 | 27.24 | −70.32 | −204.89 | yes |
| −2.0 | 15.398 | 1.32 | 1.382 | 0.24i | 10.089 | 62.58 | 25.90 | −72.69 | −208.35 | yes |
| −1.0 | 15.556 | 0.32 | 0.660 | 0.24i | 10.018 | 62.15 | 25.02 | −74.28 | −210.68 | yes |
| 0.0 | 15.713 | 0.00 | 0.000 | 0.25i | 9.951 | 61.73 | 24.16 | −75.83 | −212.95 | yes |
| 1.0 | 15.870 | 0.30 | −0.598 | 0.25i | 9.888 | 61.34 | 23.33 | −77.33 | −215.15 | yes |
| 2.0 | 16.027 | 1.15 | −1.129 | 0.27i | 9.830 | 60.98 | 22.53 | −78.80 | −217.31 | yes |
| 3.5 | 16.263 | 3.34 | −1.836 | 0.25i | 9.751 | 60.49 | 21.40 | −80.85 | −220.34 | yes |
| 5.0 | 16.498 | 6.49 | −2.411 | 0.26i | 9.681 | 60.06 | 20.31 | −82.87 | −223.31 | yes |
| 7.0 | 16.813 | 11.77 | −2.930 | 0.27i | 9.612 | 59.63 | 19.00 | −85.34 | −226.97 | yes |
| 9.5 | 17.205 | 19.31 | −3.148 | 0.48i | 9.574 | 59.39 | 18.29 | −86.50 | −228.52 | no |

Modes that are imaginary or under 0.1 THz are left out of the sums, and take their entropy with them. So the fit uses the longest run of volumes round the static one in which a real lowest mode keeps a third of its frequency, the share that is left out changes by under 0.05%, the cell relaxed, and the results lie on smooth curves.

The static energy is fitted by a third-order Birch–Murnaghan curve, which gives the calculated pressures within 0.08 GPa, and the phonons' free energy by a parabola, which misses it at 300 K by at most 0.019 meV per atom. Their sum F is least at the equilibrium volume. There B = V·∂²F/∂V², α = (∂s/∂V)/B with s the entropy, and Cp = Cv + T·V·B·α².

| T (K) | Volume (Å³/atom) | B (GPa) | α volume (10⁻⁶/K) | The same to first order | Cp (J/(K mol of atoms)) |
| --- | --- | --- | --- | --- | --- |
| 0 | 15.8115 | 61.5 | 0.0 | 0.0 | 0.000 |
| 50 | 15.8157 | 61.3 | 13.1 | 12.8 | 4.943 |
| 75 | 15.8223 | 60.9 | 19.1 | 18.7 | 7.646 |
| 100 | 15.8305 | 60.6 | 23.2 | 22.8 | 9.871 |
| 125 | 15.8404 | 60.2 | 26.3 | 25.8 | 11.769 |
| 150 | 15.8515 | 59.8 | 28.7 | 28.1 | 13.429 |
| 200 | 15.8755 | 59.0 | 32.2 | 31.3 | 16.168 |
| 250 | 15.9023 | 58.1 | 34.8 | 33.5 | 18.241 |
| 300 | 15.9307 | 57.3 | 36.6 | 35.1 | 19.786 |
| 350 | 15.9604 | 56.5 | 38.1 | 36.1 | 20.940 |
| 400 | 15.9914 | 55.6 | 39.2 | 36.9 | 21.812 |
| 450 | 16.0231 | 54.8 | 40.2 | 37.5 | 22.485 |
| 500 | 16.0557 | 54.0 | 41.0 | 37.9 | 23.013 |
| 600 | 16.1229 | 52.3 | 42.4 | 38.5 | 23.784 |
| 700 | 16.1927 | 50.7 | 43.7 | 38.9 | 24.320 |
| 800 | 16.2644 | 49.1 | 44.8 | 39.2 | 24.718 |
| 900 | 16.3383 | 47.5 | 45.8 | 39.4 | 25.033 |
| 1000 | 16.4141 | 45.9 | 46.9 | 39.5 | 25.293 |

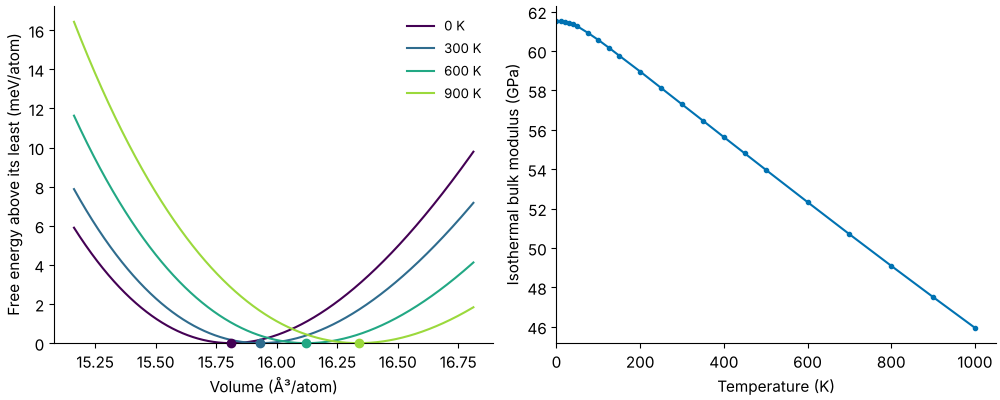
The fitted quasi-harmonic free energy of S1475 against volume, each curve measured from its own lowest value, with a dot on each minimum that lies inside the range (left). The bulk modulus is the curvature at the minimum (right).

#### Error bars

The first-order calculation was repeated with a supercell of 1050 atoms, a mesh of 8×6×4 and strains of ±1.0%. Its lowest mode is 0.15i THz. At 300 K the two runs give the following.

| Run | α along a (10⁻⁶/K) | along b | along c | α volume | γ = αBV/Cv | Static B (GPa) | Cp (J/(K mol of atoms)) | Entropy (J/(K mol of atoms)) |
| --- | --- | --- | --- | --- | --- | --- | --- | --- |
| Main | 6.80 | 23.21 | 5.15 | 35.05 | 1.07 | 62.77 | 19.73 | 24.02 |
| Repeated | 6.18 | 22.57 | 6.80 | 35.20 | 1.08 | 62.96 | 19.73 | 24.03 |

The fit over volume was repeated without an outer volume.

| Fit | B (GPa) | α volume (10⁻⁶/K) |
| --- | --- | --- |
| All volumes | 57.29 | 36.63 |
| Without the smallest | 57.93 | 36.40 |
| Without the largest | 57.57 | 36.49 |

| Value | Source | Arithmetic | Change |
| --- | --- | --- | --- |
| Volume expansion, first order (10⁻⁶/K) | supercell, mesh and strain | 35.20 − 35.05 | 0.15 |
| Volume expansion, first order (10⁻⁶/K) | the two theories | 36.63 − 35.05 | 1.58 |
| Volume expansion, quasi-harmonic over volume (10⁻⁶/K) | the two theories | 35.05 − 36.63 | −1.58 |
| Volume expansion, quasi-harmonic over volume (10⁻⁶/K) | the fit's range | 36.40 − 36.63 | −0.23 |
| Grüneisen parameter, αBV/Cv | supercell, mesh and strain | 1.08 − 1.07 | 0.01 |
| Grüneisen parameter, αBV/Cv | the two theories | 1.58 × 0.0305, which is BV/Cv in 10⁶ K | 0.05 |
| Cp (J/(K mol of atoms)) | supercell, mesh and strain | 19.73 − 19.73 | 0.00 |
| Cp (J/(K mol of atoms)) | the expansion's bar | 2 × 1.59/35.05 × 0.22, which is Cp − Cv | 0.02 |
| Vibrational entropy (J/(K mol of atoms)) | supercell, mesh and strain | 24.03 − 24.02 | 0.01 |
| Static bulk modulus (GPa) | supercell, mesh and strain | 62.96 − 62.77 | 0.19 |
| Bulk modulus, quasi-harmonic over volume (GPa) | the fit's range | 57.93 − 57.29 | 0.64 |

A value's bar is the root of the sum of the squares of its changes, and at least one in the last place that is printed.

### The polymorph's values

| At 300 K | Value | Error bar | The bar covers |
| --- | --- | --- | --- |
| Volume expansion, first order (10⁻⁶/K) | 35.1 | ±1.6 | supercell, mesh and strain; the two theories |
| Volume expansion, quasi-harmonic over volume (10⁻⁶/K) | 36.6 | ±1.6 | the two theories; the fit's range |
| Grüneisen parameter, αBV/Cv | 1.07 | ±0.05 | supercell, mesh and strain; the two theories |
| Cp (J/(K mol of atoms)) | 19.73 | ±0.02 | supercell, mesh and strain; the expansion's bar |
| Vibrational entropy (J/(K mol of atoms)) | 24.02 | ±0.01 | supercell, mesh and strain |
| Static bulk modulus (GPa) | 62.8 | ±0.2 | supercell, mesh and strain |
| Bulk modulus, quasi-harmonic over volume (GPa) | 57.3 | ±0.6 | the fit's range |
| Cp (J/(g K)) | 0.394 | ±0.001 | supercell, mesh and strain; the expansion's bar |
| Debye temperature of the hot limit, from the mean square frequency (K) | 746 | not calculated | nothing |

The linear expansion of S1475 at 300 K, to first order and in 10⁻⁶/K, is:

| Run | Along a | Along b | Along c | Least principal value | Middle | Greatest |
| --- | --- | --- | --- | --- | --- | --- |
| Main | 6.8 | 23.2 | 5.2 | 2.3 | 6.7 | 26.0 |
| Repeated with other settings | 6.2 | 22.6 | 6.8 | 3.1 | 6.1 | 26.0 |

As a test, six supercells were drawn from the harmonic phonons' own distribution of displacements, with zero-point motion. This is the rms force that the harmonic constants miss in them, as a share of the whole, at the first of 100, 300 and 600 K where it passes 40%. The test's supercell is smaller than the phonons', and has harmonic constants of its own. A large share need not shift an element's mean frequency much.

| T (K) | All atoms of S1475 | O | K | Rb | Nb | Tl |
| --- | --- | --- | --- | --- | --- | --- |
| 600 | 31% | 30% | 47% | 36% | 30% | 44% |

No bar covers anharmonicity beyond the quasi-harmonic level or the functional's error. With the force constants interpolated between the supercell's own wave vectors, S1475 has imaginary modes down to 0.34i THz, which are left out of any sum that meets them. At q = (−1/34, −1/17, 4/17) in the conventional cell's reciprocal axes, interpolation gives 0.34i THz, and a supercell that holds that wave vector gives 0.42 THz. So that mode is an artefact of the interpolation. False softness tends to overstate the atoms' thermal motion, and makes other values that hang on the lowest modes less sure. For K in S1475 47% of the rms force isn't harmonic at 600 K, so that element's motion is rough from there. No separate long-range electric term is added to the phonons, so the splitting of longitudinal from transverse optical modes is missing at Γ and rough near it. Values above room temperature assume that the phase survives.

## Thermal conductivity of the lattice of polymorph S1475

The phonons here are calculated in the learned interatomic potential that was used for the structure search.

Phonons carry heat in two ways. Each mode travels as a particle until it is scattered, which gives κ = Σ c·v·v·τ/V from its heat capacity c, group velocity v and lifetime τ. Where branches lie closer together than their widths, heat also passes between them like a wave. That second part, the coherence, comes from the terms of the Green–Kubo formula that join two different branches at one wave vector, each weighted by a Lorentzian of their difference in frequency with the sum of their widths. It is negligible in simple crystals, but its share grows with temperature, and it can dominate in large or soft cells. Both need the modes' widths, and so the cubic part of the energy.

### Polymorph S1475

The structure (30 atoms in the primitive cell) is at rest in the potential, and its harmonic constants come from a supercell of 2220 atoms.

#### How anharmonic it is

Six supercells were drawn at each temperature from the harmonic phonons' own distribution of displacements, with zero-point motion and without modes under 0.3 THz. The measure is the rms of the force that the harmonic constants miss, over the rms of the whole force. The test's supercell is smaller than the phonons', and has harmonic constants of its own. Perturbation theory is taken here to be rough where that passes 0.4.

| T (K) | All atoms | O | K | Rb | Nb | Tl |
| --- | --- | --- | --- | --- | --- | --- |
| 100 | 0.177 | 0.171 | 0.229 | 0.204 | 0.183 | 0.210 |
| 300 | 0.239 | 0.228 | 0.307 | 0.257 | 0.250 | 0.299 |
| 600 | 0.306 | 0.300 | 0.472 | 0.356 | 0.295 | 0.439 |

#### Third-order force constants

Each atom of the primitive cell was moved by ±0.03 Å along each axis, together with each atom within 5.17 Å of it, in a supercell of 120 atoms. That took 38,520 supercells. From the force F on a third atom, Φ = −[F(+,+) − F(+,−) − F(−,+) + F(−,−)]/(4h²), where h is the step. The constants were kept for the 18,912 ordered sets of three atoms, the first in the primitive cell, that all lie within that range of one another. They should not depend on the order of the three, and averaging over the orders changed them by 0.53%. They should also sum to zero over any one atom, since moving the whole crystal costs nothing. The cut-off breaks that rule slightly, and restoring it changed them by 1.68%.

#### Widths

A mode decays into two others, or merges with one, at a rate given by the golden rule, and its width is that rate over 2π. The sum runs over a mesh of 192 wave vectors, of which 100 are distinct, with tetrahedra for the conservation of energy. Natural isotopes add a width that doesn't depend on temperature. Widths here are full widths in THz, and a lifetime is τ = 1/(2π × width). These are the optical modes at Γ. The rule fails for a mode that is wider than its frequency, and overstates the isotopes' width in a flat branch. No separate long-range electric term is added to the phonons, so the splitting of longitudinal from transverse optical modes is missing at Γ and rough near it.

| Mode | THz | Width at 100 K | 300 K | 600 K | From isotopes | Lifetime at 300 K (ps) |
| --- | --- | --- | --- | --- | --- | --- |
| 4 | 1.31 | 0.0168 | 0.0560 | 0.1135 | 0.0000 | 2.84 |
| 5 | 1.37 | 0.0100 | 0.0360 | 0.0738 | 0.0001 | 4.41 |
| 6 | 1.51 | 0.0079 | 0.0281 | 0.0576 | 0.0000 | 5.65 |
| 7 | 1.62 | 0.0077 | 0.0287 | 0.0591 | 0.0000 | 5.53 |
| 8 | 1.67 | 0.0101 | 0.0392 | 0.0813 | 0.0000 | 4.05 |
| 9 | 1.82 | 0.0086 | 0.0293 | 0.0597 | 0.0001 | 5.42 |
| 10 | 2.03 | 0.0144 | 0.0493 | 0.1003 | 0.0001 | 3.23 |
| 11 | 2.28 | 0.0183 | 0.0586 | 0.1183 | 0.0002 | 2.71 |
| 12 | 2.33 | 0.0226 | 0.0759 | 0.1544 | 0.0001 | 2.09 |
| 13 | 2.44 | 0.0227 | 0.0791 | 0.1618 | 0.0001 | 2.01 |
| 14 | 2.51 | 0.0194 | 0.0683 | 0.1400 | 0.0002 | 2.32 |
| 15 | 2.80 | 0.0364 | 0.1206 | 0.2448 | 0.0002 | 1.32 |
| 16 | 2.98 | 0.0279 | 0.0952 | 0.1947 | 0.0003 | 1.67 |
| 17 | 3.23 | 0.0283 | 0.1013 | 0.2083 | 0.0009 | 1.56 |
| 18 | 3.29 | 0.0319 | 0.1166 | 0.2398 | 0.0007 | 1.36 |
| 19 | 3.55 | 0.0227 | 0.0810 | 0.1667 | 0.0011 | 1.94 |
| 20 | 3.63 | 0.0275 | 0.0955 | 0.1958 | 0.0012 | 1.65 |
| 21 | 3.67 | 0.0255 | 0.0886 | 0.1816 | 0.0024 | 1.75 |
| 22 | 3.86 | 0.0398 | 0.1382 | 0.2843 | 0.0007 | 1.15 |
| 23 | 3.99 | 0.0254 | 0.0939 | 0.1962 | 0.0013 | 1.67 |
| 24 | 4.07 | 0.0325 | 0.1180 | 0.2440 | 0.0021 | 1.33 |
| 25 | 4.21 | 0.0280 | 0.1020 | 0.2129 | 0.0013 | 1.54 |
| 26 | 4.44 | 0.0506 | 0.1810 | 0.3769 | 0.0003 | 0.878 |
| 27 | 4.52 | 0.0383 | 0.1440 | 0.3089 | 0.0009 | 1.10 |
| 28 | 4.60 | 0.0458 | 0.1649 | 0.3462 | 0.0003 | 0.963 |
| 29 | 4.63 | 0.0350 | 0.1315 | 0.2825 | 0.0006 | 1.20 |
| 30 | 4.77 | 0.0368 | 0.1316 | 0.2758 | 0.0018 | 1.19 |
| 31 | 5.14 | 0.0414 | 0.1525 | 0.3227 | 0.0002 | 1.04 |
| 32 | 5.27 | 0.0608 | 0.2278 | 0.4843 | 0.0002 | 0.698 |
| 33 | 5.38 | 0.0568 | 0.2187 | 0.4685 | 0.0004 | 0.726 |
| 34 | 5.63 | 0.0630 | 0.2258 | 0.4779 | 0.0005 | 0.703 |
| 35 | 5.76 | 0.0555 | 0.2011 | 0.4242 | 0.0007 | 0.789 |
| 36 | 5.84 | 0.0498 | 0.1866 | 0.3973 | 0.0004 | 0.851 |
| 37 | 6.03 | 0.0537 | 0.1909 | 0.4022 | 0.0010 | 0.829 |
| 38 | 6.09 | 0.0514 | 0.1857 | 0.3910 | 0.0003 | 0.855 |
| 39 | 6.33 | 0.0532 | 0.1782 | 0.3706 | 0.0004 | 0.891 |
| 40 | 6.90 | 0.0638 | 0.2075 | 0.4268 | 0.0003 | 0.766 |
| 41 | 7.43 | 0.0829 | 0.2780 | 0.5807 | 0.0003 | 0.572 |
| 42 | 7.44 | 0.0890 | 0.2994 | 0.6245 | 0.0002 | 0.531 |
| 43 | 7.81 | 0.0733 | 0.2573 | 0.5429 | 0.0003 | 0.618 |
| 44 | 8.02 | 0.0589 | 0.1980 | 0.4154 | 0.0003 | 0.802 |
| 45 | 8.09 | 0.0620 | 0.2047 | 0.4283 | 0.0003 | 0.776 |
| 46 | 8.23 | 0.0604 | 0.2004 | 0.4218 | 0.0001 | 0.794 |
| 47 | 8.90 | 0.0670 | 0.2173 | 0.4564 | 0.0000 | 0.732 |
| 48 | 8.92 | 0.0735 | 0.2405 | 0.5053 | 0.0000 | 0.662 |
| 49 | 9.11 | 0.0833 | 0.3366 | 0.7286 | 0.0001 | 0.473 |
| 50 | 9.17 | 0.0837 | 0.3333 | 0.7187 | 0.0002 | 0.477 |
| 51 | 9.51 | 0.0787 | 0.2864 | 0.6104 | 0.0003 | 0.555 |
| 52 | 9.53 | 0.0783 | 0.2743 | 0.5822 | 0.0003 | 0.579 |
| 53 | 10.19 | 0.0753 | 0.2605 | 0.5469 | 0.0009 | 0.609 |
| 54 | 10.38 | 0.0754 | 0.2691 | 0.5686 | 0.0016 | 0.588 |
| 55 | 11.08 | 0.0934 | 0.3162 | 0.6628 | 0.0000 | 0.503 |
| 56 | 11.11 | 0.0796 | 0.2878 | 0.6091 | 0.0014 | 0.550 |
| 57 | 11.29 | 0.0758 | 0.2717 | 0.5776 | 0.0050 | 0.575 |
| 58 | 11.48 | 0.0775 | 0.2732 | 0.5771 | 0.0016 | 0.579 |
| 59 | 12.82 | 0.2514 | 0.6193 | 1.2246 | 0.0007 | 0.257 |
| 60 | 13.33 | 0.2493 | 0.5875 | 1.1513 | 0.0002 | 0.271 |
| 61 | 14.50 | 0.1468 | 0.3804 | 0.7738 | 0.0034 | 0.415 |
| 62 | 14.61 | 0.1353 | 0.3355 | 0.6757 | 0.0045 | 0.468 |
| 63 | 14.67 | 0.1278 | 0.3383 | 0.6881 | 0.0031 | 0.466 |
| 64 | 14.71 | 0.1161 | 0.3198 | 0.6539 | 0.0039 | 0.492 |
| 65 | 15.00 | 0.1395 | 0.3490 | 0.6994 | 0.0043 | 0.450 |
| 66 | 15.20 | 0.1190 | 0.3515 | 0.7271 | 0.0063 | 0.445 |
| 67 | 15.21 | 0.1427 | 0.4019 | 0.8237 | 0.0069 | 0.389 |
| 68 | 15.26 | 0.1196 | 0.3374 | 0.6922 | 0.0042 | 0.466 |
| 69 | 15.31 | 0.1521 | 0.3841 | 0.7702 | 0.0071 | 0.407 |
| 70 | 15.44 | 0.2482 | 0.5682 | 1.1141 | 0.0025 | 0.279 |
| 71 | 16.13 | 0.2708 | 0.5780 | 1.1135 | 0.0007 | 0.275 |
| 72 | 16.29 | 0.2086 | 0.4698 | 0.9193 | 0.0011 | 0.338 |
| 73 | 16.50 | 0.1940 | 0.4605 | 0.9118 | 0.0008 | 0.345 |
| 74 | 16.58 | 0.3081 | 0.6204 | 1.1782 | 0.0008 | 0.256 |
| 75 | 17.01 | 0.2497 | 0.5164 | 0.9888 | 0.0024 | 0.307 |
| 76 | 17.29 | 0.2192 | 0.4736 | 0.9156 | 0.0014 | 0.335 |
| 77 | 19.16 | 0.2613 | 0.4930 | 0.9129 | 0.0082 | 0.318 |
| 78 | 19.39 | 0.2819 | 0.5326 | 0.9874 | 0.0040 | 0.297 |
| 79 | 19.63 | 0.2171 | 0.4108 | 0.7619 | 0.0075 | 0.381 |
| 80 | 19.68 | 0.2073 | 0.3961 | 0.7373 | 0.0087 | 0.393 |
| 81 | 19.85 | 0.2043 | 0.3797 | 0.7025 | 0.0023 | 0.417 |
| 82 | 20.06 | 0.2240 | 0.4092 | 0.7533 | 0.0051 | 0.384 |
| 83 | 20.56 | 0.2524 | 0.4498 | 0.8210 | 0.0029 | 0.352 |
| 84 | 20.72 | 0.2821 | 0.4948 | 0.8995 | 0.0028 | 0.320 |
| 85 | 21.59 | 0.2720 | 0.4539 | 0.8134 | 0.0013 | 0.350 |
| 86 | 22.43 | 0.2341 | 0.3933 | 0.7026 | 0.0021 | 0.402 |
| 87 | 22.67 | 0.2491 | 0.4162 | 0.7424 | 0.0024 | 0.380 |
| 88 | 23.42 | 0.2131 | 0.3386 | 0.5941 | 0.0076 | 0.460 |
| 89 | 23.65 | 0.2424 | 0.3756 | 0.6542 | 0.0084 | 0.414 |
| 90 | 23.86 | 0.2789 | 0.4270 | 0.7412 | 0.0070 | 0.367 |

Over the whole mesh at 300 K, with the branches numbered by frequency and the means weighted by heat capacity:

| Branch | Mean THz | Heat capacity (kJ/(m³ K)) | Mean speed (km/s) | Mean width (THz) | Particle conductivity (mW/(m K)) |
| --- | --- | --- | --- | --- | --- |
| 1 | 0.92 | 28.8 | 0.649 | 0.0467 | 143.7 |
| 2 | 1.05 | 29.1 | 0.686 | 0.0334 | 116.0 |
| 3 | 1.26 | 29.0 | 0.726 | 0.0322 | 101.5 |
| 4 | 1.47 | 29.2 | 0.681 | 0.0330 | 30.7 |
| 5 | 1.61 | 29.1 | 0.771 | 0.0344 | 36.7 |
| 6 | 1.75 | 29.1 | 0.814 | 0.0374 | 41.5 |
| 7 | 1.87 | 29.1 | 0.591 | 0.0526 | 22.9 |
| 8 | 1.97 | 29.0 | 0.489 | 0.0720 | 9.2 |
| 9 | 2.09 | 29.0 | 0.605 | 0.0671 | 13.4 |
| 10 | 2.23 | 29.0 | 0.557 | 0.0630 | 11.2 |
| 11 | 2.37 | 28.9 | 0.536 | 0.0636 | 11.4 |
| 12 | 2.49 | 28.9 | 0.621 | 0.0676 | 11.4 |
| 13 | 2.61 | 28.9 | 0.584 | 0.0709 | 9.6 |
| 14 | 2.76 | 28.8 | 0.653 | 0.0732 | 12.5 |
| 15 | 2.92 | 28.8 | 0.671 | 0.0786 | 12.9 |
| 16 | 3.08 | 28.7 | 0.595 | 0.0858 | 10.5 |
| 17 | 3.20 | 28.7 | 0.482 | 0.0858 | 5.4 |
| 18 | 3.33 | 28.6 | 0.535 | 0.0844 | 6.7 |
| 19 | 3.47 | 28.5 | 0.558 | 0.0881 | 6.8 |
| 20 | 3.60 | 28.5 | 0.499 | 0.0938 | 5.1 |
| 21 | 3.72 | 28.4 | 0.513 | 0.1007 | 5.6 |
| 22 | 3.84 | 28.4 | 0.465 | 0.1095 | 3.9 |
| 23 | 3.98 | 28.3 | 0.486 | 0.1091 | 4.2 |
| 24 | 4.11 | 28.3 | 0.587 | 0.1162 | 6.0 |
| 25 | 4.25 | 28.2 | 0.534 | 0.1241 | 4.4 |
| 26 | 4.38 | 28.1 | 0.490 | 0.1296 | 3.8 |
| 27 | 4.51 | 28.1 | 0.480 | 0.1337 | 3.9 |
| 28 | 4.70 | 27.9 | 0.836 | 0.1419 | 11.9 |
| 29 | 4.91 | 27.8 | 0.926 | 0.1547 | 12.6 |
| 30 | 5.15 | 27.7 | 0.877 | 0.1842 | 8.1 |
| 31 | 5.40 | 27.5 | 0.676 | 0.1877 | 4.7 |
| 32 | 5.52 | 27.5 | 0.593 | 0.1981 | 3.4 |
| 33 | 5.63 | 27.4 | 0.635 | 0.1988 | 3.9 |
| 34 | 5.78 | 27.3 | 0.551 | 0.2048 | 2.9 |
| 35 | 5.91 | 27.2 | 0.547 | 0.2075 | 2.7 |
| 36 | 6.00 | 27.1 | 0.668 | 0.1963 | 4.1 |
| 37 | 6.13 | 27.0 | 0.557 | 0.1933 | 3.0 |
| 38 | 6.27 | 26.9 | 0.775 | 0.1881 | 6.5 |
| 39 | 6.54 | 26.8 | 1.056 | 0.1833 | 11.6 |
| 40 | 6.87 | 26.5 | 0.975 | 0.2183 | 7.9 |
| 41 | 7.19 | 26.3 | 1.249 | 0.2433 | 11.7 |
| 42 | 7.36 | 26.1 | 1.153 | 0.2448 | 9.3 |
| 43 | 7.74 | 25.8 | 1.166 | 0.2334 | 10.5 |
| 44 | 7.92 | 25.7 | 0.985 | 0.2405 | 8.0 |
| 45 | 8.11 | 25.5 | 0.891 | 0.2430 | 6.2 |
| 46 | 8.34 | 25.3 | 1.250 | 0.2266 | 12.6 |
| 47 | 8.54 | 25.1 | 1.287 | 0.2212 | 14.4 |
| 48 | 8.77 | 24.9 | 1.359 | 0.2264 | 15.9 |
| 49 | 9.25 | 24.5 | 1.212 | 0.2767 | 9.2 |
| 50 | 9.41 | 24.3 | 0.879 | 0.2849 | 4.9 |
| 51 | 9.56 | 24.2 | 0.801 | 0.2666 | 3.9 |
| 52 | 9.86 | 23.9 | 1.227 | 0.2933 | 9.2 |
| 53 | 10.18 | 23.6 | 0.752 | 0.2711 | 3.4 |
| 54 | 10.35 | 23.4 | 0.469 | 0.2589 | 1.4 |
| 55 | 11.18 | 22.6 | 0.290 | 0.2793 | 0.4 |
| 56 | 11.29 | 22.5 | 0.232 | 0.2780 | 0.3 |
| 57 | 11.43 | 22.3 | 0.271 | 0.2636 | 0.6 |
| 58 | 12.49 | 21.2 | 2.120 | 0.5161 | 14.1 |
| 59 | 13.16 | 20.5 | 1.925 | 0.5820 | 8.0 |
| 60 | 13.81 | 19.8 | 1.443 | 0.5298 | 4.8 |
| 61 | 14.33 | 19.2 | 0.601 | 0.3870 | 1.2 |
| 62 | 14.46 | 19.1 | 0.565 | 0.3647 | 1.1 |
| 63 | 14.63 | 18.9 | 0.494 | 0.3603 | 0.8 |
| 64 | 14.72 | 18.8 | 0.494 | 0.3572 | 0.8 |
| 65 | 14.81 | 18.7 | 0.477 | 0.3695 | 0.7 |
| 66 | 14.92 | 18.6 | 0.620 | 0.3718 | 1.2 |
| 67 | 15.05 | 18.5 | 0.347 | 0.3934 | 0.4 |
| 68 | 15.13 | 18.4 | 0.371 | 0.4091 | 0.5 |
| 69 | 15.22 | 18.3 | 0.347 | 0.4060 | 0.4 |
| 70 | 15.35 | 18.1 | 0.684 | 0.5030 | 1.3 |
| 71 | 15.90 | 17.5 | 1.523 | 0.5694 | 4.8 |
| 72 | 16.32 | 17.1 | 1.524 | 0.5448 | 5.0 |
| 73 | 16.86 | 16.5 | 0.944 | 0.4747 | 2.3 |
| 74 | 17.11 | 16.2 | 0.867 | 0.5033 | 1.7 |
| 75 | 17.40 | 15.9 | 0.846 | 0.4896 | 2.5 |
| 76 | 19.00 | 14.3 | 1.615 | 0.5518 | 10.6 |
| 77 | 19.33 | 14.0 | 0.877 | 0.5088 | 1.7 |
| 78 | 19.61 | 13.7 | 0.452 | 0.4571 | 0.4 |
| 79 | 19.73 | 13.6 | 0.381 | 0.4113 | 0.3 |
| 80 | 19.90 | 13.4 | 0.552 | 0.3637 | 0.9 |
| 81 | 20.09 | 13.2 | 0.553 | 0.3925 | 1.3 |
| 82 | 20.24 | 13.1 | 0.846 | 0.3941 | 6.9 |
| 83 | 20.47 | 12.8 | 0.974 | 0.4147 | 3.1 |
| 84 | 20.87 | 12.5 | 1.287 | 0.4675 | 4.3 |
| 85 | 22.03 | 11.4 | 1.370 | 0.3970 | 5.4 |
| 86 | 22.47 | 11.0 | 1.721 | 0.3703 | 7.6 |
| 87 | 22.92 | 10.6 | 1.096 | 0.3995 | 2.2 |
| 88 | 23.41 | 10.2 | 0.776 | 0.3584 | 1.2 |
| 89 | 23.69 | 10.0 | 0.675 | 0.3437 | 0.9 |
| 90 | 23.95 | 9.7 | 0.779 | 0.3577 | 1.2 |

The heat capacity comes to 2.06 MJ/(m³ K), and the last column to 0.956 W/(m K). The mean mode moves at 0.76 km/s and has a width of 0.22 THz, against a mean spacing between branches of 24.27/90 = 0.27 THz. Weighted by the particle conductivity, the median speed is 1.85 km/s, the median lifetime 4.0 ps and the median mean free path 3.9 nm.

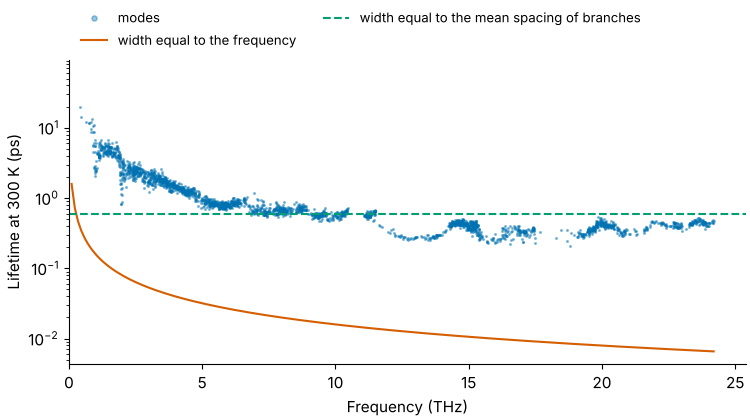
The lifetimes at 300 K of 2,500 modes of S1475, picked at random from the mesh's distinct wave vectors. Modes below the dashed line overlap their neighbours, as do some above it where branches crowd. Below the solid line a mode would hardly oscillate, and none of those drawn lies there.

#### The conductivity

Conductivities are in W/(m K). x, y and z are the Cartesian axes in which the conventional cell's unit vectors are a = (1.000, 0.000, 0.000), b = (0.003, 1.000, 0.000), c = (0.211, 0.037, 0.977).

| T (K) | xx | yy | zz | yz | xz | xy | Mean as particles | Mean between branches | Mean in total | Width ÷ frequency, capped at 100%, mean by heat capacity |
| --- | --- | --- | --- | --- | --- | --- | --- | --- | --- | --- |
| 50 | 5.891 | 5.088 | 5.210 | −1.335 | 0.477 | −0.506 | 5.366 | 0.030 | 5.396 | 0.3% |
| 100 | 3.193 | 2.196 | 2.616 | −0.754 | 0.160 | −0.198 | 2.519 | 0.150 | 2.669 | 0.8% |
| 150 | 2.505 | 1.531 | 2.037 | −0.625 | 0.097 | −0.126 | 1.744 | 0.280 | 2.024 | 1.4% |
| 200 | 2.189 | 1.257 | 1.789 | −0.558 | 0.074 | −0.095 | 1.356 | 0.388 | 1.745 | 1.9% |
| 300 | 1.883 | 1.024 | 1.561 | −0.480 | 0.055 | −0.066 | 0.956 | 0.534 | 1.490 | 2.9% |
| 400 | 1.718 | 0.918 | 1.440 | −0.433 | 0.046 | −0.052 | 0.742 | 0.617 | 1.359 | 3.8% |
| 500 | 1.608 | 0.854 | 1.358 | −0.400 | 0.040 | −0.043 | 0.606 | 0.667 | 1.273 | 4.8% |
| 600 | 1.526 | 0.811 | 1.298 | −0.375 | 0.035 | −0.037 | 0.512 | 0.700 | 1.212 | 5.7% |
| 750 | 1.438 | 0.770 | 1.232 | −0.346 | 0.031 | −0.030 | 0.414 | 0.732 | 1.147 | 7.1% |
| 900 | 1.375 | 0.744 | 1.185 | −0.324 | 0.027 | −0.026 | 0.348 | 0.754 | 1.101 | 8.5% |

At 300 K the principal values are 0.742, 1.78 and 1.95, and the terms between branches give 36% of the mean. From 300 to 600 K the mean goes as T to the power −0.30, where particles with a classical heat capacity would give −1. The value at 50 K hangs on few modes, and is the least sure.

With the heat capacity C, the mean conductivity gives the diffusivity κ/C, which sets how fast a change of temperature spreads, and the effusivity √(κC), which sets how much heat a surface takes up.

| T (K) | κ (W/(m K)) | C (MJ/(m³ K)) | Diffusivity (mm²/s) | Effusivity (W √s/(m² K)) |
| --- | --- | --- | --- | --- |
| 100 | 2.67 | 1.03 | 2.58 | 1660 |
| 300 | 1.49 | 2.06 | 0.723 | 1750 |
| 600 | 1.21 | 2.45 | 0.495 | 1720 |

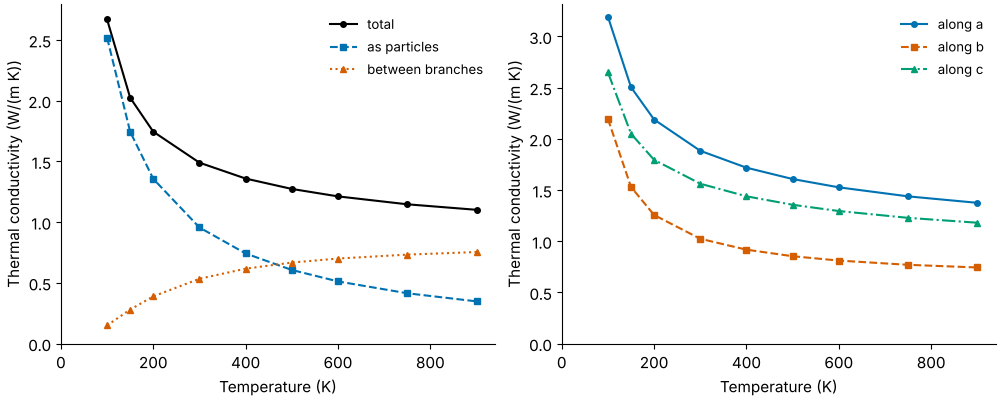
The lattice's thermal conductivity of S1475, from the first run (on a mesh, with Lorentzian lines), as the mean over directions with its two parts (left), and in total along the conventional cell's axes (right).

#### Which phonons carry it

| Frequency (THz) | Particle conductivity at 300 K (mW/(m K)) |
| --- | --- |
| 0.00 to 1.21 | 351.7 |
| 1.21 to 2.43 | 189.4 |
| 2.43 to 3.64 | 77.5 |
| 3.64 to 4.85 | 45.4 |
| 4.85 to 6.06 | 39.5 |
| 6.06 to 7.28 | 40.7 |
| 7.28 to 8.49 | 53.4 |
| 8.49 to 9.70 | 44.8 |
| 9.70 to 10.91 | 12.6 |
| 10.91 to 12.13 | 8.5 |
| 12.13 to 13.34 | 12.4 |
| 13.34 to 14.55 | 9.6 |
| 14.55 to 15.76 | 7.3 |
| 15.76 to 16.98 | 10.6 |
| 16.98 to 18.19 | 4.4 |
| 18.19 to 19.40 | 12.0 |
| 19.40 to 20.61 | 12.9 |
| 20.61 to 21.83 | 5.5 |
| 21.83 to 23.04 | 14.0 |
| 23.04 to 24.25 | 3.6 |

| Mean free path up to (nm) | Share of the particle conductivity |
| --- | --- |
| 0.24 | 0.7% |
| 0.48 | 4.2% |
| 0.96 | 17.1% |
| 1.9 | 35.5% |
| 3.9 | 49.8% |
| 7.7 | 62.4% |
| 15 | 67.8% |
| 31 | 72.3% |
| 62 | 85.8% |

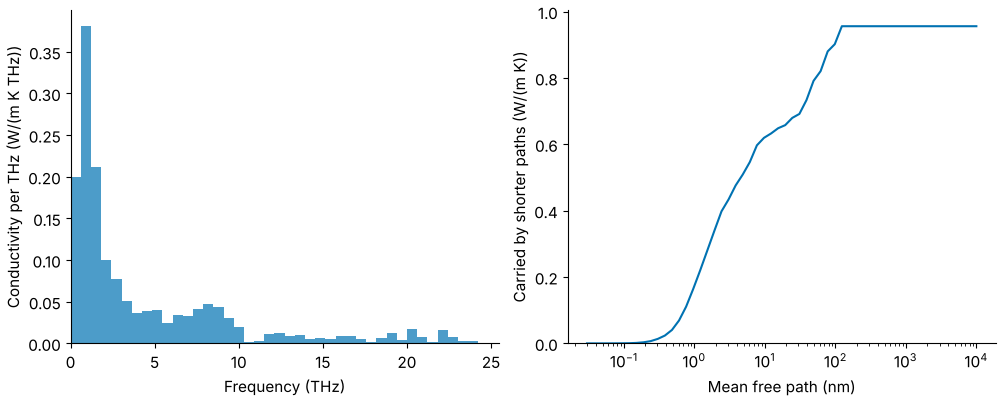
Which phonons of S1475 carry the particle part of the conductivity at 300 K, by frequency (left) and accumulated over mean free path (right). Half of it comes from under 1.8 THz, and half from paths shorter than 3.9 nm.

Walls a distance L apart add a rate of about v/L to each mode. This is the mean conductivity with them, taking the terms between branches as unchanged, beside that of an isotopically pure crystal.

| T (K) | Large crystal | L = 10 nm | L = 30 nm | L = 100 nm | L = 1,000 nm | No isotopes |
| --- | --- | --- | --- | --- | --- | --- |
| 100 | 2.67 | 0.947 | 1.36 | 1.81 | 2.47 | 2.68 |
| 300 | 1.49 | 1.10 | 1.24 | 1.36 | 1.47 | 1.49 |
| 600 | 1.21 | 1.06 | 1.13 | 1.17 | 1.21 | 1.21 |

#### Convergence

At 300 K, as means over directions in W/(m K):

| Run | Wave vectors | Range of the constants (Å) | As particles | Between branches | Total |
| --- | --- | --- | --- | --- | --- |
| Main | 192 | 5.17 | 0.956 | 0.534 | 1.490 |
| Coarser mesh | 60 | 5.17 | 0.741 | 0.539 | 1.279 |
| Coarser mesh and shorter range | 60 | 4.24 | 0.684 | 0.551 | 1.235 |

The runs' differences give an error bar on the mean at 300 K. Where the finer mesh gives more, what a mesh misses is taken to go as its spacing.

| Source | Arithmetic | Change (W/(m K)) |
| --- | --- | --- |
| Mesh, carried on to an endless one | (1.490 − 1.279)/(∛(192/60) − 1) | 0.446 |
| Range of the constants | 1.235 − 1.279 | −0.044 |

The root of the sum of their squares is 0.448 W/(m K).

A finite mesh misses the longest sound waves, and relaxation times treat collisions that keep the crystal momentum as if they resisted the flow. Both tend to make the value too low, and leaving out four-phonon scattering and defects makes it too high.

### The polymorph's values

At 300 K the mean is 1.5 ± 0.4 W/(m K). That bar is the mean's alone, and covers the mesh and the range of the third-order constants, but those constants weren't tested against DFT for S1475. It doesn't cover the harmonic supercell's size, four-phonon scattering, the shift of frequencies with temperature or defects, which may matter more.

At 300 K S1475 conducts 1.88, 1.02 and 1.56 W/(m K) along its conventional axes a, b and c. Half of its particle part comes from mean free paths under 3.9 nm, and grains of 30 nm would bring the mean down to 1.24 W/(m K).

In S1475 a coarser mesh changes the value at 300 K by −14%, so it isn't converged to better than that. With the force constants interpolated between the supercell's own wave vectors, S1475 has imaginary modes down to 0.34i THz, which are left out of any sum that meets them. At q = (−1/34, −1/17, 4/17) in the conventional cell's reciprocal axes, interpolation gives 0.34i THz, and a supercell that holds that wave vector gives 0.42 THz. So that mode is an artefact of the interpolation. False softness tends to overstate the atoms' thermal motion, and makes other values that hang on the lowest modes less sure. For K in S1475 47% of the rms force isn't harmonic at 600 K, so that element's motion is rough from there. No separate long-range electric term is added to the phonons, so the splitting of longitudinal from transverse optical modes is missing at Γ and rough near it. The values are for a perfect crystal, and assume that the phase survives at each temperature.

The mesh misses the longest sound waves, which its part of the bar doesn't cover. In other structures that left the conductivity too low as a rule, most of all when cold.

## Inelastic neutron scattering of polymorph S1475

The phonons here are calculated in the learned interatomic potential that was used for the structure search.

A neutron that creates a phonon loses that phonon's energy, so the scattering at each momentum transfer Q maps the spectrum. For one mode of angular frequency ω and eigenvector e, the strength is |Σ b·exp(−Q·U·Q/2)·(Q·e)/√m|²·(n + 1)·ħ/(2ω). Σ runs over the primitive cell's N atoms, b is the natural element's coherent scattering length in pymatgen's table, U the atom's mean square displacement, m its mass and n the mode's occupation. The dynamical matrix is taken at Q with the atoms' positions in its phases, so e already holds the phase factor through which the atoms interfere. S(Q, E) is the sum of the strengths in an energy bin, averaged over the directions of Q, and divided by N and by the bin's width. Modes under 0.1 THz are left out.

### Polymorph S1475

The phonons are the learned potential's, from a supercell of 2220 atoms. In each of 40 shells of Q, 0.25 1/Å thick, 100 vectors were drawn at random. The table gives S(Q, E) in thousandths of fm² per meV and atom, averaged over ranges of Q in 1/Å. Empty rows are skipped. Below the optical modes the scattering comes from few of the vectors, and is the least sure. Warming fills the low modes, but its thermal factor also weakens every one-phonon line, so the warm spectrum can lie under the cold one at high energies.

| Energy (meV) | 20 K, Q 0 to 2 | 20 K, Q 2 to 4 | 20 K, Q 4 to 6 | 20 K, Q 6 to 8 | 20 K, Q 8 to 10 | 300 K, Q 2 to 10 |
| --- | --- | --- | --- | --- | --- | --- |
| 0.0 to 2.6 | 0.4 | 10.4 | 15.6 | 35.4 | 36.9 | 172.4 |
| 2.6 to 5.2 | 2.6 | 27.2 | 64.7 | 126.5 | 199.8 | 352.0 |
| 5.2 to 7.8 | 3.0 | 35.0 | 83.2 | 161.1 | 229.0 | 336.1 |
| 7.8 to 10.4 | 3.4 | 37.0 | 84.0 | 164.1 | 234.3 | 267.8 |
| 10.4 to 13.0 | 2.1 | 24.2 | 55.7 | 110.4 | 157.0 | 152.7 |
| 13.0 to 15.7 | 2.3 | 22.1 | 49.6 | 98.0 | 143.3 | 115.8 |
| 15.7 to 18.3 | 2.0 | 17.0 | 42.5 | 81.3 | 116.3 | 86.4 |
| 18.3 to 20.9 | 1.5 | 11.2 | 28.8 | 51.1 | 76.7 | 51.4 |
| 20.9 to 23.5 | 2.5 | 21.2 | 52.1 | 97.3 | 139.6 | 85.1 |
| 23.5 to 26.1 | 3.2 | 26.4 | 68.2 | 119.4 | 172.4 | 101.1 |
| 26.1 to 28.7 | 1.1 | 11.2 | 27.2 | 50.7 | 74.3 | 40.6 |
| 28.7 to 31.3 | 1.0 | 9.5 | 25.0 | 46.4 | 70.7 | 35.8 |
| 31.3 to 33.9 | 1.6 | 11.6 | 31.2 | 52.8 | 72.5 | 39.2 |
| 33.9 to 36.5 | 0.8 | 6.9 | 16.9 | 32.1 | 44.6 | 22.9 |
| 36.5 to 39.1 | 0.6 | 6.9 | 16.9 | 32.8 | 49.6 | 22.9 |
| 39.1 to 41.8 | 0.8 | 7.8 | 20.9 | 40.2 | 54.3 | 25.6 |
| 41.8 to 44.4 | 1.1 | 7.6 | 15.8 | 29.6 | 47.7 | 20.2 |
| 44.4 to 47.0 | 1.0 | 6.6 | 16.5 | 30.3 | 47.3 | 20.2 |
| 47.0 to 49.6 | 0.5 | 3.7 | 9.2 | 15.6 | 23.4 | 10.5 |
| 49.6 to 52.2 | 0.1 | 1.0 | 2.4 | 5.5 | 8.2 | 3.5 |
| 52.2 to 54.8 | 0.3 | 2.8 | 6.5 | 12.0 | 17.5 | 7.9 |
| 54.8 to 57.4 | 0.2 | 2.7 | 6.4 | 12.9 | 16.4 | 7.7 |
| 57.4 to 60.0 | 0.7 | 5.8 | 17.3 | 28.9 | 39.4 | 18.2 |
| 60.0 to 62.6 | 2.7 | 15.6 | 39.3 | 67.4 | 99.3 | 43.5 |
| 62.6 to 65.2 | 1.1 | 7.4 | 20.4 | 33.5 | 52.7 | 22.0 |
| 65.2 to 67.8 | 0.2 | 2.2 | 6.7 | 10.2 | 14.8 | 6.5 |
| 67.8 to 70.5 | 0.4 | 3.6 | 10.3 | 17.2 | 24.9 | 10.7 |
| 70.5 to 73.1 | 0.3 | 3.9 | 10.2 | 17.3 | 26.5 | 11.0 |
| 73.1 to 75.7 | 0.0 | 0.1 | 0.4 | 0.6 | 1.1 | 0.4 |
| 75.7 to 78.3 | 0.1 | 0.6 | 1.1 | 2.8 | 5.2 | 1.8 |
| 78.3 to 80.9 | 0.8 | 3.6 | 9.7 | 17.5 | 29.1 | 11.0 |
| 80.9 to 83.5 | 1.5 | 6.3 | 19.3 | 34.7 | 52.1 | 20.9 |
| 83.5 to 86.1 | 0.9 | 3.8 | 10.6 | 18.7 | 28.2 | 11.4 |
| 86.1 to 88.7 | 0.3 | 1.0 | 3.0 | 5.2 | 7.4 | 3.1 |
| 88.7 to 91.3 | 0.3 | 1.2 | 2.9 | 5.0 | 7.8 | 3.1 |
| 91.3 to 93.9 | 0.4 | 1.9 | 5.4 | 10.0 | 14.2 | 5.8 |
| 93.9 to 96.6 | 0.5 | 2.2 | 6.7 | 10.3 | 16.7 | 6.6 |
| 96.6 to 99.2 | 1.1 | 3.9 | 9.6 | 17.0 | 26.7 | 10.5 |
| 99.2 to 101.8 | 0.2 | 0.7 | 1.3 | 2.4 | 4.7 | 1.7 |

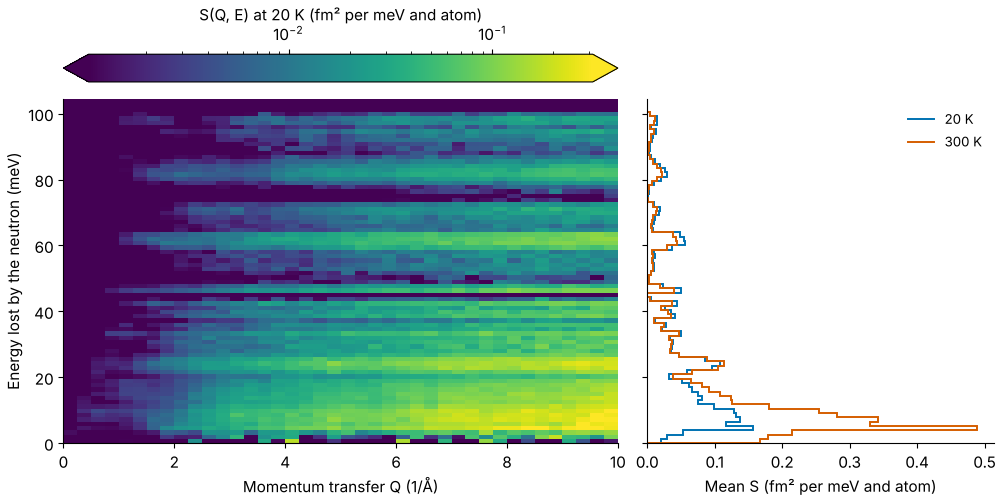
The coherent one-phonon scattering by a powder of S1475 at 20 K (left, on a logarithmic scale), and its mean over Q from 2 to 10 1/Å at two temperatures (right). The speckle comes from sampling 100 vectors in each shell of Q.

These are the peaks of the mean spectrum at 20 K. A peak is a bin, 1.30 meV wide, that stands over three combined standard errors above the dip between it and any higher one. The search starts after the first bin that lies wholly above 0.1 THz, and at most the ten highest are listed.

| Energy (meV) | THz | S (fm² per meV and atom) | Standard error of S over ten batches of directions |
| --- | --- | --- | --- |
| 4.6 | 1.10 | 0.1568 | ±0.0040 |
| 24.1 | 5.84 | 0.1078 | ±0.0018 |
| 33.3 | 8.05 | 0.0497 | ±0.0013 |
| 35.9 | 8.68 | 0.0280 | ±0.0011 |
| 38.5 | 9.31 | 0.0413 | ±0.0009 |
| 42.4 | 10.25 | 0.0447 | ±0.0018 |
| 46.3 | 11.20 | 0.0504 | ±0.0017 |
| 60.7 | 14.67 | 0.0557 | ±0.0011 |
| 71.1 | 17.19 | 0.0182 | ±0.0004 |
| 81.5 | 19.72 | 0.0297 | ±0.0005 |

### Limits

As a test, six supercells were drawn from the harmonic phonons' own distribution of displacements, with zero-point motion. This is the rms force that the harmonic constants miss in them, as a share of the whole, at the first of 100, 300 and 600 K where it passes 40%. The test's supercell is smaller than the phonons', and has harmonic constants of its own. A large share need not shift an element's mean frequency much.

| T (K) | All atoms of S1475 | O | K | Rb | Nb | Tl |
| --- | --- | --- | --- | --- | --- | --- |
| 600 | 31% | 30% | 47% | 36% | 30% | 44% |

The bars cover the sampling alone. Incoherent scattering, absorption, scattering by several phonons and the modes' widths are left out, as is which Q and E an instrument can reach. With the force constants interpolated between the supercell's own wave vectors, S1475 has imaginary modes down to 0.34i THz, which are left out of any sum that meets them. At q = (−1/34, −1/17, 4/17) in the conventional cell's reciprocal axes, interpolation gives 0.34i THz, and a supercell that holds that wave vector gives 0.42 THz. So that mode is an artefact of the interpolation. False softness tends to overstate the atoms' thermal motion, and makes other values that hang on the lowest modes less sure. For K in S1475 47% of the rms force isn't harmonic at 600 K, so that element's motion is rough from there. No separate long-range electric term is added to the phonons, so the splitting of longitudinal from transverse optical modes is missing at Γ and rough near it.

## Powder patterns and thermal motion of polymorph S1475

DFT here is VASP in r²SCAN+rVV10.

The phonons here are calculated in the learned interatomic potential that was used for the structure search.

A powder pattern is how a laboratory would recognise the phase. The lines' places follow from the cell by Bragg's law, λ = 2d sin θ, and their strengths from the structure factor F = Σ f·exp(−2π² g·U·g)·exp(2πi g·r), summed over the atoms. Here g is the reciprocal vector of length 1/d, r an atom's place, U its tensor of mean square displacements, and f its scattering strength. For X-rays f starts at the atomic number and falls with sin θ/λ, and for neutrons it's a fixed length, which doesn't grow with the atomic number. Both come from standard tables for neutral, natural atoms. The wavelength is set to λ = 1.5406 Å (copper Kα₁) throughout.

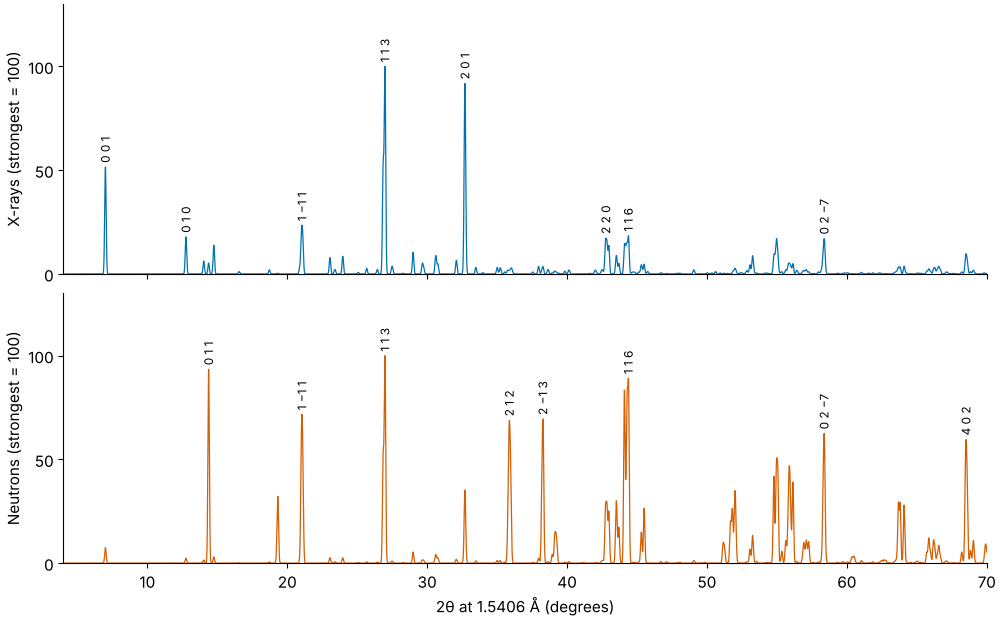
The calculated powder pattern of S1475, for X-rays (top) and neutrons (bottom). Lines are given a full width of 0.12°, and some strong peaks are labelled, in the conventional cell of S1475, by the reflection that adds the most at their top.

### Polymorph S1475

DFT's static cell, in P1, has a = 5.457, b = 6.881 and c = 12.878 Å, with α = 88.5°, β = 77.8° and γ = 89.8°. The thermal strain comes from the learned potential's phonons in twelve strained cells. To first order it is the elastic compliance times Σ E·γ/V, where E is a mode's energy with its zero-point part, γ its Grüneisen tensor and V the volume. At 300 K that gives 0.32%, 0.81% and 0.26% along a, b and c. The cell then has a = 5.474, b = 6.936 and c = 12.911 Å, with α = 88.3°, β = 77.8° and γ = 89.9°, which is 1.4% larger in volume. The fractional coordinates are left as DFT's.

#### Thermal motion

An atom of mass m has U = Σ E·e·e*/(m·ω²), averaged over the mesh's wave vectors and summed over the branches, where E is a mode's energy with its zero-point part and e the atom's part of its eigenvector. These come from the learned potential's harmonic phonons, on a mesh of 12×10×6. A finite mesh misses a little of the longest waves' motion. At 300 K the distinct sites have the following, in Å², with B = 8π²U for the mean.

| Element and Wyckoff letter | x | y | z | Least U | Middle | Greatest | Mean U | B |
| --- | --- | --- | --- | --- | --- | --- | --- | --- |
| O a | 0.1069 | 0.7186 | 0.9722 | 0.0072 | 0.0086 | 0.0167 | 0.0108 | 0.85 |
| O a | 0.5966 | 0.1320 | 0.1707 | 0.0071 | 0.0080 | 0.0174 | 0.0108 | 0.86 |
| O a | 0.3003 | 0.2849 | 0.0284 | 0.0066 | 0.0084 | 0.0184 | 0.0111 | 0.88 |
| O a | 0.0660 | 0.0844 | 0.2220 | 0.0066 | 0.0078 | 0.0165 | 0.0103 | 0.81 |
| O a | 0.7278 | 0.2298 | 0.4470 | 0.0065 | 0.0077 | 0.0162 | 0.0101 | 0.80 |
| O a | 0.9820 | 0.4325 | 0.2557 | 0.0065 | 0.0079 | 0.0167 | 0.0104 | 0.82 |
| O a | 0.4551 | 0.3886 | 0.2994 | 0.0070 | 0.0080 | 0.0163 | 0.0104 | 0.82 |
| O a | 0.9285 | 0.7935 | 0.4999 | 0.0066 | 0.0081 | 0.0163 | 0.0103 | 0.82 |
| O a | 0.6357 | 0.9399 | 0.3543 | 0.0068 | 0.0080 | 0.0162 | 0.0103 | 0.82 |
| O a | 0.3921 | 0.7434 | 0.5467 | 0.0063 | 0.0076 | 0.0166 | 0.0102 | 0.80 |
| O a | 0.0733 | 0.9006 | 0.7794 | 0.0067 | 0.0082 | 0.0181 | 0.0110 | 0.87 |
| O a | 0.3126 | 0.0873 | 0.5860 | 0.0065 | 0.0076 | 0.0162 | 0.0101 | 0.80 |
| O a | 0.7765 | 0.0378 | 0.6338 | 0.0067 | 0.0081 | 0.0178 | 0.0109 | 0.86 |
| O a | 0.2572 | 0.4685 | 0.8418 | 0.0071 | 0.0083 | 0.0174 | 0.0109 | 0.86 |
| O a | 0.9758 | 0.6068 | 0.6923 | 0.0068 | 0.0082 | 0.0167 | 0.0105 | 0.83 |
| O a | 0.7254 | 0.4224 | 0.8895 | 0.0067 | 0.0085 | 0.0203 | 0.0118 | 0.93 |
| O a | 0.4060 | 0.5764 | 0.1168 | 0.0069 | 0.0087 | 0.0170 | 0.0108 | 0.85 |
| O a | 0.6418 | 0.7681 | 0.9187 | 0.0067 | 0.0084 | 0.0199 | 0.0117 | 0.92 |
| K a | 0.8091 | 0.7486 | 0.1625 | 0.0142 | 0.0169 | 0.0192 | 0.0167 | 1.32 |
| K a | 0.2354 | 0.7684 | 0.3089 | 0.0142 | 0.0156 | 0.0171 | 0.0157 | 1.24 |
| Rb a | 0.1392 | 0.4061 | 0.4922 | 0.0111 | 0.0129 | 0.0144 | 0.0128 | 1.01 |
| Rb a | 0.5618 | 0.4293 | 0.6476 | 0.0118 | 0.0133 | 0.0150 | 0.0134 | 1.05 |
| Nb a | 0.4013 | 0.5659 | 0.9693 | 0.0048 | 0.0057 | 0.0095 | 0.0067 | 0.53 |
| Nb a | 0.3029 | 0.2914 | 0.1761 | 0.0048 | 0.0055 | 0.0090 | 0.0065 | 0.51 |
| Nb a | 0.7420 | 0.2254 | 0.2981 | 0.0048 | 0.0055 | 0.0085 | 0.0063 | 0.50 |
| Nb a | 0.6330 | 0.9451 | 0.5029 | 0.0048 | 0.0054 | 0.0079 | 0.0060 | 0.48 |
| Nb a | 0.0720 | 0.8863 | 0.6302 | 0.0048 | 0.0054 | 0.0082 | 0.0062 | 0.49 |
| Nb a | 0.9684 | 0.6233 | 0.8415 | 0.0048 | 0.0057 | 0.0093 | 0.0066 | 0.52 |
| Tl a | 0.8999 | 0.1196 | 0.9778 | 0.0142 | 0.0169 | 0.0180 | 0.0164 | 1.29 |
| Tl a | 0.4714 | 0.0625 | 0.8294 | 0.0128 | 0.0171 | 0.0185 | 0.0161 | 1.27 |

| T (K) | Mean U of O | Mean U of K | Mean U of Rb | Mean U of Nb | Mean U of Tl |
| --- | --- | --- | --- | --- | --- |
| 0 | 0.0035 | 0.0037 | 0.0022 | 0.0012 | 0.0017 |
| 100 | 0.0050 | 0.0063 | 0.0048 | 0.0024 | 0.0056 |
| 200 | 0.0077 | 0.0111 | 0.0089 | 0.0044 | 0.0109 |
| 300 | 0.0107 | 0.0162 | 0.0131 | 0.0064 | 0.0163 |
| 400 | 0.0138 | 0.0214 | 0.0174 | 0.0084 | 0.0216 |
| 600 | 0.0203 | 0.0319 | 0.0259 | 0.0125 | 0.0324 |
| 900 | 0.0301 | 0.0477 | 0.0388 | 0.0187 | 0.0486 |

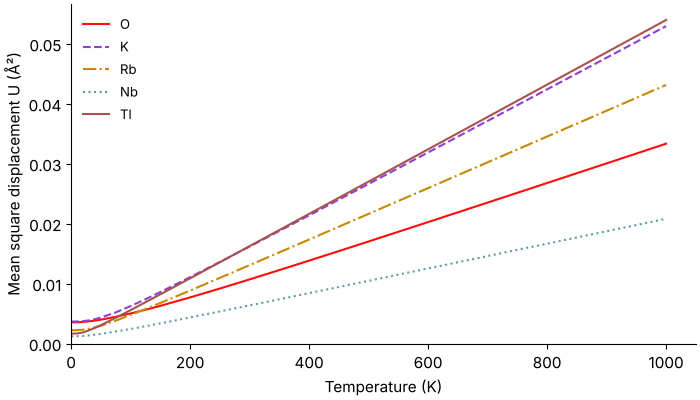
The harmonic mean square displacement along one direction in S1475, averaged over directions and over each element's atoms. What remains at 0 K is zero-point motion.

#### The strongest X-ray line, worked through

For 0 0 1, d = 12.6144 Å, so 2θ = 7.00° and sin θ/λ = 0.0396 per Å. Each element's sum is over its atoms in the calculated cell of 30, and holds their phases and thermal factors.

| Element | f (electrons) | Sum, real part | Imaginary part |
| --- | --- | --- | --- |
| O | 7.87 | 0.002 | 0.176 |
| K | 18.47 | 0.160 | 1.782 |
| Rb | 36.32 | −1.596 | −0.750 |
| Nb | 40.34 | −0.009 | 0.070 |
| Tl | 80.22 | 1.465 | −1.015 |

Adding f times each sum gives |F| = 94.8 electrons. The line's strength is |F|² times the number of equivalent reflections, 2, times the Lorentz and polarisation factor (1 + cos²2θ)/(sin²θ·cos θ) = 533.4. Neutrons have the same form without the factor 1 + cos²2θ.

#### Lines

From 2θ = 3.1° to 70°, 190 distinct reflections reach 1% of the strongest for X-rays or for neutrons. These are the 150 strongest. Reflections that overlap are listed apart.

| h k l | d (Å) | 2θ (°) | Equivalents | X-ray F (electrons) | X-ray strength (strongest = 100) | Neutron F (fm) | Neutron strength (strongest = 100) |
| --- | --- | --- | --- | --- | --- | --- | --- |
| 0 0 1 | 12.6144 | 7.00 | 2 | 94.8 | 100.0 | 6.5 | 8.0 |
| 0 1 0 | 6.9332 | 12.76 | 2 | 102.2 | 34.6 | 6.7 | 2.6 |
| 0 0 2 | 6.3072 | 14.03 | 2 | 66.3 | 12.0 | 5.8 | 1.6 |
| 0 1 1 | 6.1545 | 14.38 | 2 | 62.6 | 10.2 | 47.0 | 100.0 |
| 0 1 −1 | 6.0004 | 14.75 | 2 | 104.4 | 26.9 | 8.6 | 3.2 |
| 0 1 2 | 4.7369 | 18.72 | 2 | 50.7 | 3.9 | 5.1 | 0.7 |
| 0 1 −2 | 4.5973 | 19.29 | 2 | 18.7 | 0.5 | 21.5 | 11.7 |
| 1 0 −1 | 4.5898 | 19.32 | 2 | 7.1 | 0.1 | 22.6 | 13.0 |
| 1 0 2 | 4.5853 | 19.34 | 2 | 9.2 | 0.1 | 22.4 | 12.6 |
| 1 1 1 | 4.2521 | 20.87 | 2 | 47.2 | 2.7 | 4.6 | 0.5 |
| 1 −1 0 | 4.2446 | 20.91 | 2 | 47.6 | 2.7 | 5.0 | 0.5 |
| 1 1 0 | 4.2271 | 21.00 | 2 | 130.8 | 20.4 | 41.0 | 36.3 |
| 1 −1 1 | 4.2174 | 21.05 | 2 | 132.9 | 21.0 | 41.1 | 36.3 |
| 0 0 3 | 4.2048 | 21.11 | 2 | 145.4 | 25.0 | 42.4 | 38.4 |
| 1 1 2 | 3.8569 | 23.04 | 2 | 90.7 | 8.1 | 9.0 | 1.4 |
| −1 1 1 | 3.8531 | 23.06 | 2 | 88.1 | 7.6 | 8.9 | 1.4 |
| 1 1 −1 | 3.8017 | 23.38 | 2 | 51.8 | 2.6 | 5.0 | 0.4 |
| 1 −1 2 | 3.7930 | 23.43 | 2 | 48.7 | 2.3 | 4.7 | 0.4 |
| 1 0 −2 | 3.7119 | 23.95 | 2 | 95.0 | 8.2 | 9.2 | 1.4 |
| 1 0 3 | 3.7080 | 23.98 | 2 | 98.4 | 8.8 | 9.3 | 1.4 |
| 0 2 0 | 3.4666 | 25.68 | 2 | 81.7 | 5.2 | 6.9 | 0.7 |
| 0 2 1 | 3.3686 | 26.44 | 2 | 75.5 | 4.2 | 6.2 | 0.5 |
| 0 2 −1 | 3.3173 | 26.85 | 2 | 370.5 | 98.0 | 63.1 | 53.3 |
| 1 1 3 | 3.3022 | 26.98 | 2 | 368.2 | 95.8 | 63.3 | 53.3 |
| −1 1 2 | 3.3009 | 26.99 | 2 | 367.4 | 95.3 | 62.7 | 52.2 |
| 1 1 −2 | 3.2447 | 27.47 | 2 | 76.2 | 4.0 | 7.1 | 0.7 |
| 1 −1 3 | 3.2382 | 27.52 | 2 | 81.7 | 4.5 | 6.7 | 0.6 |
| 0 2 2 | 3.0772 | 28.99 | 2 | 182.9 | 20.3 | 22.2 | 5.7 |
| 1 0 −3 | 3.0117 | 29.64 | 2 | 93.8 | 5.1 | 9.8 | 1.1 |
| 1 0 4 | 3.0087 | 29.67 | 2 | 89.5 | 4.6 | 7.1 | 0.6 |
| 0 2 −2 | 3.0002 | 29.75 | 2 | 95.0 | 5.2 | 10.5 | 1.2 |
| 1 2 1 | 2.9202 | 30.59 | 2 | 136.8 | 10.1 | 15.7 | 2.6 |
| 1 −2 0 | 2.9150 | 30.64 | 2 | 135.0 | 9.8 | 15.7 | 2.6 |
| 0 1 4 | 2.9037 | 30.77 | 2 | 124.6 | 8.3 | 15.0 | 2.3 |
| 1 2 2 | 2.7898 | 32.06 | 2 | 84.8 | 3.5 | 8.9 | 0.8 |
| 1 1 4 | 2.7869 | 32.09 | 2 | 79.9 | 3.1 | 5.8 | 0.3 |
| −1 1 3 | 2.7868 | 32.09 | 2 | 85.7 | 3.6 | 7.2 | 0.5 |
| −1 2 1 | 2.7859 | 32.10 | 2 | 83.2 | 3.4 | 7.7 | 0.6 |
| 1 1 −3 | 2.7385 | 32.67 | 2 | 373.2 | 65.4 | 38.2 | 13.5 |
| 2 0 1 | 2.7369 | 32.69 | 2 | 374.8 | 65.8 | 39.3 | 14.3 |
| 1 −1 4 | 2.7340 | 32.73 | 2 | 373.5 | 65.2 | 38.5 | 13.7 |
| 2 0 0 | 2.6752 | 33.47 | 2 | 86.9 | 3.4 | 8.8 | 0.7 |
| 2 0 2 | 2.6740 | 33.48 | 2 | 79.3 | 2.8 | 7.6 | 0.5 |
| 1 2 3 | 2.5626 | 34.99 | 2 | 91.5 | 3.4 | 10.2 | 0.8 |
| −1 2 2 | 2.5601 | 35.02 | 2 | 88.9 | 3.2 | 8.3 | 0.6 |
| 2 1 1 | 2.5476 | 35.20 | 2 | 91.7 | 3.4 | 10.8 | 0.9 |
| 2 −1 1 | 2.5438 | 35.25 | 2 | 90.2 | 3.2 | 8.1 | 0.5 |
| 1 2 −2 | 2.5079 | 35.78 | 2 | 56.2 | 1.2 | 47.2 | 17.4 |
| 1 −2 3 | 2.5031 | 35.85 | 2 | 45.7 | 0.8 | 56.1 | 24.6 |
| 2 1 2 | 2.5020 | 35.86 | 2 | 51.7 | 1.0 | 56.6 | 25.0 |
| 2 −1 0 | 2.4995 | 35.90 | 2 | 46.8 | 0.8 | 47.2 | 17.3 |
| 1 0 −4 | 2.4961 | 35.95 | 2 | 59.9 | 1.4 | 57.2 | 25.5 |
| 1 0 5 | 2.4940 | 35.98 | 2 | 40.7 | 0.6 | 46.2 | 16.5 |
| 2 1 0 | 2.4923 | 36.01 | 2 | 89.2 | 3.0 | 6.8 | 0.4 |
| 2 −1 2 | 2.4879 | 36.07 | 2 | 86.7 | 2.8 | 8.2 | 0.5 |
| 1 1 5 | 2.3677 | 37.97 | 2 | 86.7 | 2.5 | 14.0 | 1.4 |
| 2 1 −1 | 2.3540 | 38.20 | 2 | 105.3 | 3.7 | 70.9 | 35.0 |
| 2 −1 3 | 2.3494 | 38.28 | 2 | 101.4 | 3.4 | 69.4 | 33.3 |
| 0 1 −5 | 2.3482 | 38.30 | 2 | 84.0 | 2.3 | 67.7 | 31.8 |
| 1 1 −4 | 2.3295 | 38.62 | 2 | 88.9 | 2.6 | 8.9 | 0.5 |
| 1 −1 5 | 2.3263 | 38.67 | 2 | 81.8 | 2.2 | 7.5 | 0.4 |
| 0 3 0 | 2.3111 | 38.94 | 2 | 58.2 | 1.1 | 25.8 | 4.5 |
| 1 2 4 | 2.3024 | 39.09 | 2 | 63.0 | 1.3 | 25.8 | 4.5 |
| −1 2 3 | 2.3009 | 39.12 | 2 | 64.2 | 1.3 | 26.6 | 4.7 |
| 0 2 −4 | 2.2986 | 39.16 | 2 | 29.9 | 0.3 | 33.9 | 7.6 |
| 2 0 −2 | 2.2949 | 39.23 | 2 | 55.8 | 1.0 | 30.7 | 6.2 |
| 2 0 4 | 2.2927 | 39.27 | 2 | 51.4 | 0.8 | 31.5 | 6.6 |
| 0 3 −1 | 2.2612 | 39.83 | 2 | 91.5 | 2.5 | 8.5 | 0.5 |
| 1 2 −3 | 2.2471 | 40.10 | 2 | 85.0 | 2.2 | 8.5 | 0.5 |
| 1 −2 4 | 2.2433 | 40.17 | 2 | 90.4 | 2.4 | 9.5 | 0.6 |
| 2 2 0 | 2.1135 | 42.75 | 2 | 322.1 | 26.9 | 67.1 | 25.6 |
| 2 −2 2 | 2.1087 | 42.85 | 2 | 323.6 | 27.0 | 68.6 | 26.7 |
| 0 0 6 | 2.1024 | 42.99 | 2 | 317.7 | 25.9 | 68.0 | 26.0 |
| 1 3 2 | 2.0790 | 43.49 | 2 | 201.7 | 10.2 | 58.5 | 18.9 |
| −1 3 1 | 2.0764 | 43.55 | 2 | 201.5 | 10.1 | 58.5 | 18.9 |
| 0 2 5 | 2.0697 | 43.70 | 2 | 196.5 | 9.5 | 57.7 | 18.2 |
| 1 3 −1 | 2.0522 | 44.09 | 2 | 271.9 | 17.9 | 116.4 | 72.9 |
| 0 3 3 | 2.0515 | 44.11 | 2 | 115.1 | 3.2 | 48.4 | 12.6 |
| 1 −3 2 | 2.0489 | 44.17 | 2 | 209.9 | 10.6 | 40.9 | 9.0 |
| 2 2 3 | 2.0465 | 44.22 | 2 | 216.3 | 11.3 | 40.8 | 8.9 |
| −2 2 1 | 2.0436 | 44.29 | 2 | 285.4 | 19.5 | 117.9 | 74.4 |
| −1 1 5 | 2.0393 | 44.39 | 2 | 231.1 | 12.7 | 43.6 | 10.1 |
| 1 1 6 | 2.0389 | 44.40 | 2 | 292.1 | 20.3 | 118.8 | 75.1 |
| 0 3 −3 | 2.0001 | 45.30 | 2 | 160.0 | 5.8 | 54.7 | 15.4 |
| −2 1 3 | 1.9917 | 45.51 | 2 | 138.7 | 4.3 | 53.3 | 14.5 |
| 2 1 5 | 1.9915 | 45.51 | 2 | 141.1 | 4.5 | 52.2 | 13.9 |
| 1 2 −5 | 1.7850 | 51.13 | 2 | 12.6 | 0.0 | 34.8 | 5.1 |
| 3 0 0 | 1.7835 | 51.18 | 2 | 6.0 | 0.0 | 37.0 | 5.7 |
| 2 −1 6 | 1.7806 | 51.26 | 2 | 9.2 | 0.0 | 36.6 | 5.6 |
| 2 3 1 | 1.7676 | 51.67 | 2 | 25.4 | 0.1 | 69.5 | 19.9 |
| 2 −3 1 | 1.7639 | 51.79 | 2 | 23.5 | 0.1 | 69.7 | 19.9 |
| 2 2 −3 | 1.7621 | 51.84 | 2 | 93.8 | 1.5 | 53.3 | 11.6 |
| 3 −1 2 | 1.7582 | 51.97 | 2 | 108.8 | 2.0 | 55.9 | 12.7 |
| 0 1 7 | 1.7570 | 52.01 | 2 | 15.0 | 0.0 | 67.8 | 18.7 |
| 1 −1 7 | 1.7555 | 52.05 | 2 | 124.6 | 2.6 | 56.3 | 12.9 |
| 0 4 1 | 1.7242 | 53.07 | 2 | 227.6 | 8.2 | 42.4 | 7.1 |
| 1 3 5 | 1.7191 | 53.24 | 2 | 235.1 | 8.7 | 43.2 | 7.3 |
| −1 3 4 | 1.7180 | 53.28 | 2 | 237.9 | 8.9 | 44.1 | 7.6 |
| 1 3 −4 | 1.6745 | 54.78 | 2 | 316.6 | 14.8 | 108.5 | 44.1 |
| 1 −3 5 | 1.6722 | 54.86 | 2 | 257.6 | 9.8 | 24.7 | 2.3 |
| 3 1 4 | 1.6698 | 54.94 | 2 | 253.9 | 9.5 | 24.1 | 2.2 |
| −3 1 1 | 1.6693 | 54.96 | 2 | 312.5 | 14.3 | 107.4 | 42.9 |
| 2 0 −5 | 1.6681 | 55.00 | 2 | 251.2 | 9.2 | 24.3 | 2.2 |
| 2 0 7 | 1.6664 | 55.07 | 2 | 309.9 | 14.0 | 107.1 | 42.6 |
| 0 4 −2 | 1.6587 | 55.34 | 2 | 110.7 | 1.8 | 40.3 | 6.0 |
| 2 2 6 | 1.6511 | 55.62 | 2 | 105.1 | 1.6 | 39.2 | 5.6 |
| −2 2 4 | 1.6505 | 55.64 | 2 | 103.2 | 1.5 | 40.6 | 6.0 |
| 1 4 0 | 1.6469 | 55.77 | 2 | 191.0 | 5.2 | 54.3 | 10.7 |
| 1 −4 1 | 1.6448 | 55.85 | 2 | 219.4 | 6.8 | 96.9 | 34.1 |
| 2 3 4 | 1.6426 | 55.93 | 2 | 210.0 | 6.2 | 95.0 | 32.7 |
| −2 3 2 | 1.6404 | 56.01 | 2 | 177.2 | 4.4 | 51.4 | 9.6 |
| 1 2 7 | 1.6370 | 56.14 | 2 | 169.0 | 4.0 | 51.1 | 9.4 |
| −1 2 6 | 1.6369 | 56.14 | 2 | 197.9 | 5.5 | 94.3 | 32.0 |
| 2 3 −2 | 1.6167 | 56.91 | 2 | 140.9 | 2.7 | 53.0 | 9.9 |
| 3 2 2 | 1.6141 | 57.01 | 2 | 79.7 | 0.9 | 26.0 | 2.4 |
| 2 −3 4 | 1.6130 | 57.05 | 2 | 84.3 | 1.0 | 26.6 | 2.5 |
| 3 −2 1 | 1.6114 | 57.11 | 2 | 128.3 | 2.2 | 51.1 | 9.2 |
| 1 0 −7 | 1.6082 | 57.24 | 2 | 57.4 | 0.4 | 29.9 | 3.1 |
| 1 0 8 | 1.6073 | 57.27 | 2 | 112.8 | 1.7 | 49.4 | 8.5 |
| 3 1 −2 | 1.5813 | 58.30 | 2 | 334.3 | 14.3 | 94.4 | 30.2 |
| 0 2 −7 | 1.5796 | 58.37 | 2 | 333.5 | 14.2 | 94.6 | 30.3 |
| 0 3 6 | 1.5790 | 58.40 | 2 | 126.7 | 2.1 | 16.0 | 0.9 |
| 3 −1 5 | 1.5787 | 58.41 | 2 | 334.9 | 14.3 | 95.0 | 30.5 |
| 0 3 −6 | 1.5324 | 60.35 | 2 | 38.3 | 0.2 | 26.0 | 2.2 |
| 2 4 2 | 1.4601 | 63.68 | 2 | 240.7 | 6.1 | 100.4 | 30.0 |
| 2 −4 0 | 1.4575 | 63.81 | 2 | 244.3 | 6.3 | 100.2 | 29.8 |
| 0 2 8 | 1.4518 | 64.09 | 2 | 256.6 | 6.8 | 100.8 | 30.0 |
| 2 4 −1 | 1.4200 | 65.71 | 2 | 151.3 | 2.3 | 42.9 | 5.2 |
| 3 3 3 | 1.4174 | 65.84 | 2 | 151.6 | 2.3 | 47.3 | 6.4 |
| 2 −4 3 | 1.4170 | 65.86 | 2 | 154.3 | 2.3 | 47.3 | 6.4 |
| 3 −3 0 | 1.4149 | 65.97 | 2 | 148.7 | 2.2 | 43.5 | 5.3 |
| −1 1 8 | 1.4111 | 66.17 | 2 | 142.9 | 2.0 | 46.5 | 6.1 |
| 1 1 9 | 1.4106 | 66.20 | 2 | 140.5 | 1.9 | 41.4 | 4.8 |
| 3 3 0 | 1.4090 | 66.28 | 2 | 164.2 | 2.6 | 32.3 | 2.9 |
| 0 4 −5 | 1.4090 | 66.28 | 2 | 161.5 | 2.5 | 37.5 | 4.0 |
| 3 −3 3 | 1.4058 | 66.45 | 2 | 168.5 | 2.7 | 31.9 | 2.9 |
| −3 1 4 | 1.4039 | 66.55 | 2 | 189.2 | 3.4 | 40.5 | 4.6 |
| 3 1 7 | 1.4035 | 66.58 | 2 | 183.0 | 3.2 | 39.0 | 4.2 |
| 0 0 9 | 1.4016 | 66.68 | 2 | 190.2 | 3.5 | 34.2 | 3.3 |
| 0 5 −1 | 1.3739 | 68.21 | 2 | 126.3 | 1.5 | 45.1 | 5.5 |
| 2 2 −6 | 1.3692 | 68.47 | 2 | 308.8 | 8.6 | 104.9 | 29.6 |
| 4 0 2 | 1.3684 | 68.51 | 2 | 309.3 | 8.6 | 103.6 | 28.8 |
| 2 3 7 | 1.3681 | 68.54 | 2 | 130.4 | 1.5 | 45.3 | 5.5 |
| −2 3 5 | 1.3673 | 68.58 | 2 | 130.6 | 1.5 | 45.1 | 5.5 |
| 2 −2 8 | 1.3670 | 68.60 | 2 | 308.1 | 8.5 | 103.2 | 28.5 |
| 0 5 2 | 1.3629 | 68.83 | 2 | 151.4 | 2.0 | 49.9 | 6.7 |
| 1 4 6 | 1.3596 | 69.02 | 2 | 141.0 | 1.8 | 47.7 | 6.1 |
| −1 4 5 | 1.3589 | 69.06 | 2 | 140.9 | 1.8 | 49.2 | 6.4 |
| 1 5 1 | 1.3450 | 69.88 | 2 | 53.9 | 0.3 | 49.6 | 6.4 |
| 1 −5 0 | 1.3437 | 69.96 | 2 | 3.6 | 0.0 | 50.7 | 6.7 |

### Limits

As a test, six supercells were drawn from the harmonic phonons' own distribution of displacements, with zero-point motion. This is the rms force that the harmonic constants miss in them, as a share of the whole, at the first of 100, 300 and 600 K where it passes 40%. The test's supercell is smaller than the phonons', and has harmonic constants of its own. A large share need not shift an element's mean frequency much.

| T (K) | All atoms of S1475 | O | K | Rb | Nb | Tl |
| --- | --- | --- | --- | --- | --- | --- |
| 600 | 31% | 30% | 47% | 36% | 30% | 44% |

Texture, absorption, anomalous scattering and diffuse scattering are left out. With the force constants interpolated between the supercell's own wave vectors, S1475 has imaginary modes down to 0.34i THz, which are left out of any sum that meets them. At q = (−1/34, −1/17, 4/17) in the conventional cell's reciprocal axes, interpolation gives 0.34i THz, and a supercell that holds that wave vector gives 0.42 THz. So that mode is an artefact of the interpolation. False softness tends to overstate the atoms' thermal motion, and makes other values that hang on the lowest modes less sure. For K in S1475 47% of the rms force isn't harmonic at 600 K, so that element's motion is rough from there. No separate long-range electric term is added to the phonons, so the splitting of longitudinal from transverse optical modes is missing at Γ and rough near it.

## Local structure and the atoms' vibrations of polymorph S1475

The phonons here are calculated in the learned interatomic potential that was used for the structure search.

Total scattering and X-ray absorption fine structure see distances between atoms, blurred by vibration. Neighbours tend to move together, so the blur is less than their separate motions would give. For two atoms joined by the unit vector d, the mean square relative displacement is σ² = d·U₁·d + d·U₂·d − 2⟨(d·u₁)(d·u₂)⟩, where U is an atom's own mean square displacement and the last term is summed over all the phonons with their phases.

### Polymorph S1475

The phonons are the learned potential's, from a supercell of 2220 atoms and a mesh of 12×10×6 wave vectors. Distances are those of its static structure, with no thermal expansion.

#### Near contacts

Each row is a set of contacts that symmetry makes equal, in the first shell of its two elements. Two elements are listed if their shortest distance is within 1.25 times the larger of their nearest-neighbour distances. A shell ends at the widest gap in their distances that begins within 1.35 times the shortest. σ² is in Å². The last column is the share of the two atoms' separate motion at 300 K that their moving together removes.

| Pair | Length (Å) | In the primitive cell | σ² at 20 K | σ² at 100 K | σ² at 200 K | σ² at 300 K | σ² at 450 K | σ² at 600 K | Correlation |
| --- | --- | --- | --- | --- | --- | --- | --- | --- | --- |
| K–O | 2.632 | 1 | 0.0055 | 0.0065 | 0.0094 | 0.0129 | 0.0184 | 0.0241 | 47% |
| K–O | 2.641 | 1 | 0.0056 | 0.0067 | 0.0097 | 0.0133 | 0.0191 | 0.0250 | 48% |
| K–O | 2.652 | 1 | 0.0057 | 0.0068 | 0.0100 | 0.0137 | 0.0196 | 0.0257 | 45% |
| K–O | 2.657 | 1 | 0.0057 | 0.0069 | 0.0103 | 0.0142 | 0.0203 | 0.0267 | 44% |
| K–O | 2.662 | 1 | 0.0058 | 0.0071 | 0.0105 | 0.0145 | 0.0208 | 0.0274 | 47% |
| K–O | 2.714 | 1 | 0.0063 | 0.0082 | 0.0127 | 0.0177 | 0.0257 | 0.0338 | 38% |
| K–O | 2.830 | 1 | 0.0062 | 0.0081 | 0.0127 | 0.0178 | 0.0258 | 0.0339 | 30% |
| K–O | 2.831 | 1 | 0.0060 | 0.0079 | 0.0123 | 0.0172 | 0.0249 | 0.0327 | 28% |
| K–O | 2.870 | 1 | 0.0061 | 0.0081 | 0.0128 | 0.0180 | 0.0261 | 0.0344 | 27% |
| K–O | 2.889 | 1 | 0.0063 | 0.0086 | 0.0136 | 0.0192 | 0.0279 | 0.0368 | 24% |
| K–O | 2.908 | 1 | 0.0067 | 0.0094 | 0.0153 | 0.0217 | 0.0316 | 0.0418 | 22% |
| K–O | 2.927 | 1 | 0.0066 | 0.0092 | 0.0149 | 0.0211 | 0.0307 | 0.0406 | 22% |
| K–O | 3.397 | 1 | 0.0094 | 0.0142 | 0.0240 | 0.0346 | 0.0509 | 0.0674 | −5% |
| K–O | 3.438 | 1 | 0.0095 | 0.0147 | 0.0250 | 0.0361 | 0.0532 | 0.0704 | −7% |
| K–O | 3.444 | 1 | 0.0097 | 0.0145 | 0.0245 | 0.0354 | 0.0522 | 0.0691 | −6% |
| K–O | 3.458 | 1 | 0.0095 | 0.0140 | 0.0236 | 0.0340 | 0.0500 | 0.0662 | −5% |
| K–O | 3.483 | 1 | 0.0096 | 0.0144 | 0.0242 | 0.0349 | 0.0514 | 0.0681 | −7% |
| K–O | 3.517 | 1 | 0.0100 | 0.0152 | 0.0258 | 0.0372 | 0.0549 | 0.0727 | −2% |
| Rb–O | 2.683 | 1 | 0.0042 | 0.0051 | 0.0073 | 0.0099 | 0.0142 | 0.0185 | 55% |
| Rb–O | 2.688 | 1 | 0.0042 | 0.0051 | 0.0074 | 0.0101 | 0.0144 | 0.0188 | 53% |
| Rb–O | 2.703 | 1 | 0.0043 | 0.0052 | 0.0075 | 0.0103 | 0.0147 | 0.0192 | 54% |
| Rb–O | 2.719 | 1 | 0.0044 | 0.0055 | 0.0081 | 0.0111 | 0.0160 | 0.0209 | 51% |
| Rb–O | 2.725 | 1 | 0.0045 | 0.0056 | 0.0083 | 0.0114 | 0.0163 | 0.0214 | 53% |
| Rb–O | 2.741 | 1 | 0.0046 | 0.0058 | 0.0087 | 0.0120 | 0.0173 | 0.0226 | 49% |
| Rb–O | 2.876 | 1 | 0.0044 | 0.0059 | 0.0092 | 0.0129 | 0.0186 | 0.0244 | 39% |
| Rb–O | 2.894 | 1 | 0.0047 | 0.0064 | 0.0100 | 0.0141 | 0.0204 | 0.0268 | 36% |
| Rb–O | 2.926 | 1 | 0.0047 | 0.0065 | 0.0102 | 0.0144 | 0.0208 | 0.0274 | 34% |
| Rb–O | 2.929 | 1 | 0.0046 | 0.0065 | 0.0102 | 0.0144 | 0.0208 | 0.0274 | 32% |
| Rb–O | 2.945 | 1 | 0.0048 | 0.0069 | 0.0110 | 0.0155 | 0.0225 | 0.0297 | 32% |
| Rb–O | 2.945 | 1 | 0.0050 | 0.0071 | 0.0113 | 0.0160 | 0.0232 | 0.0306 | 31% |
| Rb–O | 3.363 | 1 | 0.0079 | 0.0125 | 0.0213 | 0.0308 | 0.0454 | 0.0601 | −2% |
| Rb–O | 3.418 | 1 | 0.0080 | 0.0129 | 0.0220 | 0.0319 | 0.0470 | 0.0623 | −5% |
| Rb–O | 3.438 | 1 | 0.0078 | 0.0125 | 0.0213 | 0.0308 | 0.0454 | 0.0601 | −5% |
| Rb–O | 3.510 | 1 | 0.0085 | 0.0137 | 0.0235 | 0.0341 | 0.0503 | 0.0667 | −1% |
| Rb–O | 3.538 | 1 | 0.0083 | 0.0132 | 0.0227 | 0.0328 | 0.0484 | 0.0642 | −7% |
| Rb–O | 3.539 | 1 | 0.0080 | 0.0127 | 0.0217 | 0.0314 | 0.0462 | 0.0613 | −7% |
| Nb–O | 1.888 | 1 | 0.0020 | 0.0021 | 0.0022 | 0.0025 | 0.0031 | 0.0038 | 81% |
| Nb–O | 1.890 | 1 | 0.0020 | 0.0020 | 0.0022 | 0.0024 | 0.0030 | 0.0037 | 80% |
| Nb–O | 1.891 | 1 | 0.0020 | 0.0020 | 0.0022 | 0.0024 | 0.0030 | 0.0036 | 81% |
| Nb–O | 1.894 | 1 | 0.0020 | 0.0020 | 0.0022 | 0.0025 | 0.0030 | 0.0037 | 79% |
| Nb–O | 1.897 | 1 | 0.0021 | 0.0021 | 0.0023 | 0.0026 | 0.0032 | 0.0039 | 81% |
| Nb–O | 1.897 | 1 | 0.0020 | 0.0021 | 0.0022 | 0.0025 | 0.0031 | 0.0038 | 81% |
| Nb–O | 1.900 | 1 | 0.0020 | 0.0021 | 0.0022 | 0.0025 | 0.0031 | 0.0038 | 80% |
| Nb–O | 1.900 | 1 | 0.0020 | 0.0021 | 0.0022 | 0.0025 | 0.0031 | 0.0038 | 80% |
| Nb–O | 1.901 | 1 | 0.0021 | 0.0021 | 0.0023 | 0.0026 | 0.0032 | 0.0039 | 80% |
| Nb–O | 1.901 | 1 | 0.0020 | 0.0021 | 0.0023 | 0.0026 | 0.0032 | 0.0039 | 81% |
| Nb–O | 1.906 | 1 | 0.0021 | 0.0021 | 0.0023 | 0.0026 | 0.0033 | 0.0040 | 80% |
| Nb–O | 1.907 | 1 | 0.0021 | 0.0021 | 0.0023 | 0.0027 | 0.0033 | 0.0041 | 80% |
| Nb–O | 1.908 | 1 | 0.0021 | 0.0021 | 0.0023 | 0.0027 | 0.0033 | 0.0041 | 80% |
| Nb–O | 1.909 | 1 | 0.0021 | 0.0022 | 0.0024 | 0.0027 | 0.0033 | 0.0041 | 79% |
| Nb–O | 1.912 | 1 | 0.0021 | 0.0022 | 0.0024 | 0.0027 | 0.0034 | 0.0042 | 79% |
| Nb–O | 1.913 | 1 | 0.0021 | 0.0022 | 0.0024 | 0.0027 | 0.0033 | 0.0041 | 79% |
| Nb–O | 1.914 | 1 | 0.0022 | 0.0022 | 0.0024 | 0.0028 | 0.0035 | 0.0043 | 79% |
| Nb–O | 1.916 | 1 | 0.0022 | 0.0022 | 0.0024 | 0.0028 | 0.0035 | 0.0043 | 79% |
| Nb–O | 2.076 | 1 | 0.0029 | 0.0030 | 0.0036 | 0.0045 | 0.0060 | 0.0076 | 71% |
| Nb–O | 2.086 | 1 | 0.0029 | 0.0031 | 0.0037 | 0.0046 | 0.0062 | 0.0079 | 68% |
| Nb–O | 2.090 | 1 | 0.0029 | 0.0031 | 0.0037 | 0.0045 | 0.0060 | 0.0077 | 69% |
| Nb–O | 2.091 | 1 | 0.0030 | 0.0032 | 0.0039 | 0.0048 | 0.0065 | 0.0083 | 65% |
| Nb–O | 2.092 | 1 | 0.0030 | 0.0032 | 0.0039 | 0.0049 | 0.0066 | 0.0084 | 66% |
| Nb–O | 2.092 | 1 | 0.0030 | 0.0032 | 0.0038 | 0.0048 | 0.0065 | 0.0083 | 71% |
| Nb–O | 2.096 | 1 | 0.0030 | 0.0032 | 0.0039 | 0.0048 | 0.0065 | 0.0083 | 68% |
| Nb–O | 2.098 | 1 | 0.0031 | 0.0033 | 0.0040 | 0.0050 | 0.0067 | 0.0086 | 64% |
| Nb–O | 2.104 | 1 | 0.0030 | 0.0032 | 0.0038 | 0.0047 | 0.0064 | 0.0082 | 65% |
| Nb–O | 2.107 | 1 | 0.0031 | 0.0033 | 0.0039 | 0.0049 | 0.0067 | 0.0085 | 64% |
| Nb–O | 2.108 | 1 | 0.0031 | 0.0033 | 0.0040 | 0.0050 | 0.0067 | 0.0086 | 65% |
| Nb–O | 2.109 | 1 | 0.0031 | 0.0034 | 0.0041 | 0.0052 | 0.0071 | 0.0091 | 68% |
| Nb–O | 2.110 | 1 | 0.0031 | 0.0033 | 0.0040 | 0.0050 | 0.0068 | 0.0087 | 67% |
| Nb–O | 2.112 | 1 | 0.0031 | 0.0033 | 0.0040 | 0.0049 | 0.0067 | 0.0086 | 67% |
| Nb–O | 2.114 | 1 | 0.0031 | 0.0033 | 0.0040 | 0.0051 | 0.0069 | 0.0088 | 67% |
| Nb–O | 2.122 | 1 | 0.0032 | 0.0034 | 0.0041 | 0.0052 | 0.0071 | 0.0090 | 65% |
| Nb–O | 2.124 | 1 | 0.0032 | 0.0034 | 0.0043 | 0.0054 | 0.0073 | 0.0094 | 63% |
| Nb–O | 2.124 | 1 | 0.0033 | 0.0035 | 0.0043 | 0.0055 | 0.0075 | 0.0096 | 63% |
| Tl–O | 2.506 | 1 | 0.0041 | 0.0055 | 0.0085 | 0.0118 | 0.0169 | 0.0223 | 49% |
| Tl–O | 2.545 | 1 | 0.0043 | 0.0062 | 0.0098 | 0.0138 | 0.0200 | 0.0263 | 46% |
| Tl–O | 2.597 | 1 | 0.0046 | 0.0071 | 0.0115 | 0.0163 | 0.0238 | 0.0314 | 41% |
| Tl–O | 2.620 | 1 | 0.0046 | 0.0071 | 0.0116 | 0.0165 | 0.0241 | 0.0318 | 40% |
| Tl–O | 2.644 | 1 | 0.0048 | 0.0076 | 0.0124 | 0.0176 | 0.0258 | 0.0340 | 35% |
| Tl–O | 2.677 | 1 | 0.0050 | 0.0082 | 0.0138 | 0.0197 | 0.0288 | 0.0381 | 30% |
| K–K | 3.266 | 1 | 0.0060 | 0.0082 | 0.0135 | 0.0194 | 0.0286 | 0.0379 | 44% |
| K–K | 3.283 | 1 | 0.0059 | 0.0080 | 0.0131 | 0.0188 | 0.0277 | 0.0366 | 40% |
| K–Rb | 3.330 | 1 | 0.0048 | 0.0070 | 0.0120 | 0.0174 | 0.0257 | 0.0341 | 42% |
| Rb–Rb | 3.331 | 1 | 0.0035 | 0.0056 | 0.0098 | 0.0143 | 0.0212 | 0.0282 | 50% |
| Rb–Rb | 3.332 | 1 | 0.0035 | 0.0055 | 0.0096 | 0.0140 | 0.0207 | 0.0275 | 46% |
| Rb–Tl | 3.340 | 1 | 0.0028 | 0.0048 | 0.0086 | 0.0126 | 0.0187 | 0.0249 | 54% |

Where a shell is narrow, a measurement sees its thermal σ² and the static variance of its lengths added together. By kind, and split at any gap of over 0.2 Å, these are:

| Pair | Contacts in the primitive cell | Mean length (Å) | Static variance (Å²) | Thermal σ² at 20 K (Å²) | At 300 K | Range of lengths (Å) | Range of σ² at 300 K |
| --- | --- | --- | --- | --- | --- | --- | --- |
| K–O from 2.63 Å | 12 | 2.768 | 0.0127 | 0.0060 | 0.0168 | 2.632 to 2.927 | 0.0129 to 0.0217 |
| K–O from 3.40 Å | 6 | 3.456 | 0.0014 | 0.0096 | 0.0354 | 3.397 to 3.517 | 0.0340 to 0.0372 |
| Rb–O from 2.68 Å | 12 | 2.815 | 0.0115 | 0.0045 | 0.0127 | 2.683 to 2.945 | 0.0099 to 0.0160 |
| Rb–O from 3.36 Å | 6 | 3.468 | 0.0044 | 0.0081 | 0.0320 | 3.363 to 3.539 | 0.0308 to 0.0341 |
| Nb–O | 36 | 2.003 | 0.0102 | 0.0026 | 0.0038 | 1.888 to 2.124 | 0.0024 to 0.0055 |
| Tl–O | 6 | 2.598 | 0.0034 | 0.0046 | 0.0160 | 2.506 to 2.677 | 0.0118 to 0.0197 |
| K–K | 2 | 3.274 | 0.0001 | 0.0059 | 0.0191 | 3.266 to 3.283 | 0.0188 to 0.0194 |
| K–Rb | 1 | 3.330 | 0.0000 | 0.0048 | 0.0174 | 3.330 to 3.330 | 0.0174 to 0.0174 |
| Rb–Rb | 2 | 3.332 | 0.0000 | 0.0035 | 0.0141 | 3.331 to 3.332 | 0.0140 to 0.0143 |
| Rb–Tl | 1 | 3.340 | 0.0000 | 0.0028 | 0.0126 | 3.340 to 3.340 | 0.0126 to 0.0126 |

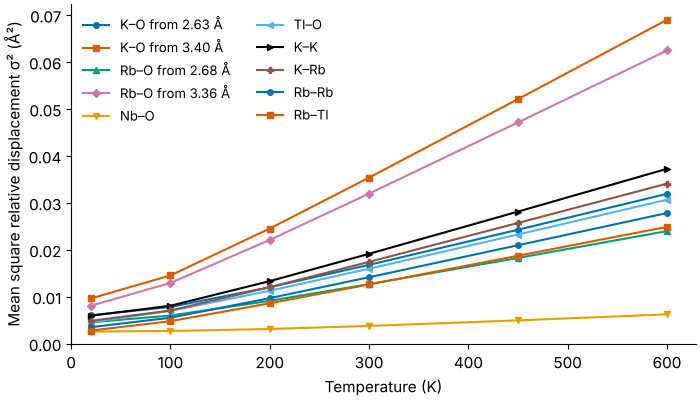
The mean σ² of each kind of near contact in S1475. A stiff bond has a small value that rises slowly.

#### Pair distribution

Every pair within 13.5 Å adds a Gaussian of variance σ² at its distance. With ρᵢⱼ(r) the pairs of two elements per Å and per atom, each counted from both of its atoms, ρ the atoms per Å³ and w an element's weight, G(r) = Σ wᵢ·wⱼ·ρᵢⱼ(r)/(⟨w⟩²·r) − 4πr·ρ. Here ρ = 1/15.713. For X-rays w is taken as the atomic number, and for neutrons it is the natural element's scattering length in pymatgen's table. At 300 K, in 1/Å²:

| r (Å) | X-rays | neutrons |
| --- | --- | --- |
| 1.20 | −0.96 | −0.96 |
| 1.30 | −1.04 | −1.04 |
| 1.40 | −1.12 | −1.12 |
| 1.50 | −1.20 | −1.20 |
| 1.60 | −1.28 | −1.28 |
| 1.70 | −1.36 | −1.36 |
| 1.80 | −0.96 | −0.68 |
| 1.90 | 1.79 | 3.75 |
| 2.00 | −0.28 | 0.50 |
| 2.10 | 0.46 | 1.73 |
| 2.20 | −0.95 | −0.47 |
| 2.30 | −1.72 | −1.64 |
| 2.40 | −1.53 | −0.81 |
| 2.50 | −1.21 | −0.14 |
| 2.60 | −1.04 | −0.32 |
| 2.70 | −0.91 | 0.78 |
| 2.80 | −0.96 | 1.80 |
| 2.90 | −1.17 | 1.09 |
| 3.00 | −1.34 | −0.50 |
| 3.10 | 1.39 | 0.11 |
| 3.20 | 3.56 | 1.03 |
| 3.30 | 1.09 | −0.30 |
| 3.40 | 0.28 | −1.09 |
| 3.50 | −1.12 | −1.76 |
| 3.60 | −1.65 | −2.03 |
| 3.70 | −0.63 | −1.65 |
| 3.80 | 1.45 | −0.15 |
| 3.90 | 3.14 | 1.77 |
| 4.00 | 3.29 | 1.79 |
| 4.10 | 2.45 | 0.99 |
| 4.20 | 0.99 | −0.02 |
| 4.30 | −0.71 | −1.10 |
| 4.40 | −1.33 | −1.24 |
| 4.50 | −0.43 | −0.35 |
| 4.60 | 0.73 | 0.33 |
| 4.70 | 0.88 | 0.15 |
| 4.80 | 0.08 | −0.34 |
| 4.90 | −0.58 | −0.19 |
| 5.00 | −0.90 | 0.11 |
| 5.10 | −1.05 | 0.25 |
| 5.20 | −0.88 | 0.60 |
| 5.30 | 0.36 | 1.69 |
| 5.40 | 2.87 | 3.09 |
| 5.50 | 1.39 | 1.91 |
| 5.60 | −1.48 | −0.47 |
| 5.70 | −2.42 | −1.73 |
| 5.80 | −2.76 | −2.11 |
| 5.90 | −2.83 | −1.94 |
| 6.00 | −2.60 | −1.40 |
| 6.10 | −2.04 | −0.73 |
| 6.20 | −1.23 | −0.43 |
| 6.30 | −0.99 | −0.77 |
| 6.40 | −1.27 | −1.17 |
| 6.50 | −0.06 | −0.77 |
| 6.60 | 2.53 | 0.38 |
| 6.70 | 4.79 | 1.78 |
| 6.80 | 5.14 | 2.24 |
| 6.90 | 3.91 | 1.81 |
| 7.00 | 2.88 | 2.16 |
| 7.10 | 2.31 | 2.52 |
| 7.20 | 1.09 | 1.07 |
| 7.30 | −0.68 | −1.16 |
| 7.40 | −2.22 | −2.60 |
| 7.50 | −3.04 | −2.79 |
| 7.60 | −3.02 | −1.80 |
| 7.70 | −2.40 | −0.31 |
| 7.80 | −1.56 | 0.68 |
| 7.90 | −1.28 | 0.53 |
| 8.00 | −2.00 | −0.45 |

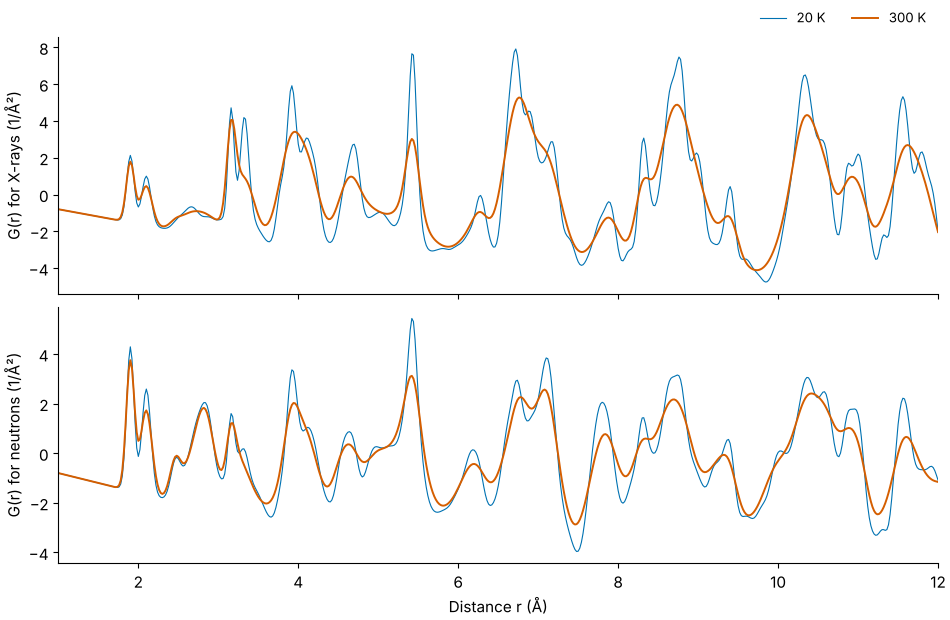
The reduced pair distribution function of S1475 at 20 and 300 K, weighted for X-rays and for neutrons. The peaks' widths come from harmonic vibration alone, with no instrument's blur.

#### Kinetic energies and isotopes

An atom's kinetic energy K is half of its share of every mode's energy, and its mean force constant is its mass times its mean square angular frequency. K exceeds the classical 3kT/2 by an amount that, when hot, goes as the force constant over the mass, so among one element's sites the stiffest draws the heavy isotopes most. Modes too soft to count elsewhere are given their classical energy here. For a nominal isotope one unit heavier than the element's mean mass m, whether or not it has one, ln β = (K/kT − 3/2)/(m + 1), to first order in the mass. For the first site below at 300 K that is (53.953/25.852 − 1.5)/(16.00 + 1) = 34.53×10⁻³. Between two phases at equilibrium the difference of their 1000 ln β is the vibrational part of the fractionation, per thousand. In the heaviest elements the nucleus's size matters more.

| Element | Atoms | Nearest neighbour (Å) | K at 20 K (meV) | K at 300 K | K at 600 K | Force constant (N/m) | 1000 ln β at 300 K | At 600 K |
| --- | --- | --- | --- | --- | --- | --- | --- | --- |
| O | 1 | 1.897 | 40.422 | 53.953 | 85.854 | 218 | 34.53 | 9.44 |
| O | 1 | 1.916 | 39.660 | 53.409 | 85.529 | 209 | 33.29 | 9.07 |
| O | 1 | 1.897 | 40.260 | 53.955 | 85.863 | 218 | 34.53 | 9.45 |
| O | 1 | 1.907 | 40.726 | 54.115 | 85.942 | 220 | 34.90 | 9.54 |
| O | 1 | 1.891 | 41.663 | 54.725 | 86.306 | 230 | 36.29 | 9.96 |
| O | 1 | 1.912 | 40.585 | 53.992 | 85.866 | 218 | 34.62 | 9.46 |
| O | 1 | 1.906 | 41.647 | 54.658 | 86.251 | 228 | 36.13 | 9.89 |
| O | 1 | 1.900 | 40.636 | 54.123 | 85.960 | 221 | 34.92 | 9.56 |
| O | 1 | 1.900 | 40.533 | 54.017 | 85.896 | 219 | 34.68 | 9.49 |
| O | 1 | 1.894 | 41.340 | 54.513 | 86.184 | 227 | 35.81 | 9.82 |
| O | 1 | 1.914 | 39.727 | 53.512 | 85.591 | 211 | 33.53 | 9.14 |
| O | 1 | 1.890 | 41.442 | 54.597 | 86.236 | 228 | 36.00 | 9.88 |
| O | 1 | 1.901 | 39.543 | 53.474 | 85.588 | 211 | 33.44 | 9.14 |
| O | 1 | 1.888 | 41.410 | 54.618 | 86.243 | 228 | 36.04 | 9.88 |
| O | 1 | 1.908 | 40.734 | 54.070 | 85.913 | 219 | 34.80 | 9.51 |
| O | 1 | 1.909 | 39.288 | 53.307 | 85.483 | 208 | 33.06 | 9.02 |
| O | 1 | 1.901 | 40.178 | 53.831 | 85.793 | 216 | 34.25 | 9.37 |
| O | 1 | 1.913 | 39.274 | 53.270 | 85.457 | 207 | 32.98 | 8.99 |
| K | 1 | 2.632 | 12.204 | 40.184 | 78.266 | 44 | 1.36 | 0.34 |
| K | 1 | 2.641 | 12.509 | 40.256 | 78.303 | 46 | 1.43 | 0.36 |
| Rb | 1 | 2.683 | 9.747 | 39.718 | 78.030 | 64 | 0.42 | 0.11 |
| Rb | 1 | 2.688 | 9.582 | 39.674 | 78.008 | 61 | 0.40 | 0.10 |
| Nb | 1 | 1.897 | 23.561 | 45.324 | 81.058 | 530 | 2.70 | 0.72 |
| Nb | 1 | 1.897 | 23.658 | 45.365 | 81.081 | 533 | 2.71 | 0.73 |
| Nb | 1 | 1.891 | 23.808 | 45.470 | 81.145 | 543 | 2.76 | 0.74 |
| Nb | 1 | 1.894 | 23.944 | 45.524 | 81.177 | 548 | 2.78 | 0.75 |
| Nb | 1 | 1.890 | 23.771 | 45.375 | 81.088 | 534 | 2.72 | 0.73 |
| Nb | 1 | 1.888 | 23.578 | 45.307 | 81.049 | 528 | 2.69 | 0.72 |
| Tl | 1 | 2.545 | 5.707 | 39.099 | 77.718 | 53 | 0.06 | 0.02 |
| Tl | 1 | 2.506 | 5.834 | 39.117 | 77.727 | 56 | 0.06 | 0.02 |

### Limits

As a test, six supercells were drawn from the harmonic phonons' own distribution of displacements, with zero-point motion. This is the rms force that the harmonic constants miss in them, as a share of the whole, at the first of 100, 300 and 600 K where it passes 40%. The test's supercell is smaller than the phonons', and has harmonic constants of its own. A large share need not shift an element's mean frequency much.

| T (K) | All atoms of S1475 | O | K | Rb | Nb | Tl |
| --- | --- | --- | --- | --- | --- | --- |
| 600 | 31% | 30% | 47% | 36% | 30% | 44% |

The motion is harmonic, so the peaks are symmetric. These values have no error bar of their own. With the force constants interpolated between the supercell's own wave vectors, S1475 has imaginary modes down to 0.34i THz, which are left out of any sum that meets them. At q = (−1/34, −1/17, 4/17) in the conventional cell's reciprocal axes, interpolation gives 0.34i THz, and a supercell that holds that wave vector gives 0.42 THz. So that mode is an artefact of the interpolation. False softness tends to overstate the atoms' thermal motion, and makes other values that hang on the lowest modes less sure. For K in S1475 47% of the rms force isn't harmonic at 600 K, so that element's motion is rough from there. No separate long-range electric term is added to the phonons, so the splitting of longitudinal from transverse optical modes is missing at Γ and rough near it.
